# Simulated properties of Lu3B8Sb5O24, polymorph S26

The nominal charges in Lu3B8Sb5O24 are Lu +3, B +3, Sb +3 and O -2. A structure search gave the polymorphs and their orderings their names. “The learned potential” is the interatomic potential of that search. Our DFT code, like VASP, is a plane-wave DFT code. These logs supplement a report on the compound, whose other calculations supply the inputs that aren't derived here.

S26, an ordered state, as relaxed in r²SCAN+rVV10 with no U, in fractional coordinates:
P1; a 8.056, b 8.110, c 8.261, α 72.7, β 71.9, γ 71.7
Lu 0.458 0.912 0.961
Lu 0.998 0.957 0.417
Lu 0.914 0.466 0.465
B 0.201 0.705 0.693
B 0.729 0.745 0.705
B 0.190 0.199 0.696
B 0.695 0.178 0.696
B 0.185 0.201 0.201
B 0.192 0.680 0.199
B 0.711 0.711 0.230
B 0.701 0.205 0.199
Sb 0.939 0.486 0.953
Sb 0.463 0.405 0.947
Sb 0.973 0.964 0.937
Sb 0.417 0.459 0.460
Sb 0.502 0.952 0.439
O 0.350 0.675 0.079
O 0.845 0.262 0.087
O 0.227 0.352 0.074
O 0.643 0.860 0.125
O 0.098 0.734 0.857
O 0.211 0.044 0.829
O 0.832 0.034 0.669
O 0.027 0.302 0.685
O 0.565 0.861 0.677
O 0.711 0.667 0.882
O 0.288 0.528 0.691
O 0.560 0.166 0.855
O 0.881 0.708 0.582
O 0.353 0.227 0.582
O 0.218 0.832 0.547
O 0.679 0.340 0.581
O 0.841 0.562 0.187
O 0.529 0.271 0.178
O 0.658 0.700 0.409
O 0.177 0.556 0.357
O 0.252 0.033 0.175
O 0.727 0.065 0.342
O 0.038 0.818 0.180
O 0.056 0.227 0.350
Lu has 7 O at 2.17–2.46 Å; B has 3 O at 1.33–1.42 Å; Sb has 3 O at 1.98–2.18 Å.
By those neighbours, the Lu polyhedra share corners with one another and form chains; no two B share an anion; no two Sb share an anion. All the bonds between cations and anions together form a three-dimensional network.

A calculation below may use another cell or other axes, or relax the structure again.

## Charges and bonding of Lu3B8Sb5O24 in polymorph S26

It is one ordered structure, in space group P1.

Bader's analysis divides space at the surfaces across which the electron density has no gradient, so that each nucleus has a basin. The basins were found in the density of all electrons, rebuilt from the projector-augmented waves, with the weights of Yu and Trinkle in critic2. The smooth valence density was then added up in them, since a grid can't resolve the cusps at the nuclei.

The cell has 40 atoms, and these vectors in Å, which fix the axes x, y and z and all fractional coordinates: a₁ = (8.1103, -0.0255, -0.0098); a₂ = (2.5526, 7.6412, -0.0027); a₃ = (2.4658, 1.8879, 7.6553). The density is that of r²SCAN+rVV10 in VASP at 600 eV, on a 3×3×2 mesh of k-points, and is tabulated on a grid of 144×144×144 points.

```
       N       E                     dE             d eps       ncg     rms          rms(c)
DAV:   1    -0.534260904919E+03   -0.53426E+03   -0.77638E+00  7080   0.244E+01    0.253E+00
DAV:   2    -0.534273484403E+03   -0.12579E-01   -0.13813E+00  6784   0.191E+01    0.130E+00
DAV:   3    -0.534275191160E+03   -0.17068E-02   -0.24143E-01  6568   0.106E+01    0.642E-01
DAV:   4    -0.534301911976E+03   -0.26721E-01   -0.26786E-01  6824   0.408E+00    0.620E-01
DAV:   5    -0.534317435651E+03   -0.15524E-01   -0.17699E-01  7264   0.301E+00    0.478E-01
DAV:   6    -0.534320088881E+03   -0.26532E-02   -0.44946E-02  6880   0.422E+00    0.251E-01
DAV:   7    -0.534324495367E+03   -0.44065E-02   -0.48317E-02  6928   0.170E+00    0.495E-02
DAV:   8    -0.534328453124E+03   -0.39578E-02   -0.40232E-02  7584   0.938E-01    0.112E-01
DAV:   9    -0.534329571401E+03   -0.11183E-02   -0.11230E-02  6584   0.498E-01    0.126E-01
DAV:  10    -0.534329851776E+03   -0.28037E-03   -0.27352E-03  5704   0.253E-01    0.134E-01
DAV:  11    -0.534329814204E+03    0.37572E-04   -0.29817E-04  4512   0.496E-01    0.114E-01
DAV:  12    -0.534329774898E+03    0.39306E-04   -0.14119E-04  4344   0.764E-01    0.119E-01
DAV:  13    -0.534329786028E+03   -0.11130E-04   -0.16135E-04  4656   0.337E-01    0.130E-01
DAV:  14    -0.534329813324E+03   -0.27295E-04   -0.28743E-04  4456   0.196E-01    0.121E-01
DAV:  15    -0.534329817552E+03   -0.42282E-05   -0.18756E-04  4240   0.543E-01    0.141E-01
DAV:  16    -0.534329897988E+03   -0.80436E-04   -0.22727E-04  4208   0.938E-01    0.189E-01
DAV:  17    -0.534329967946E+03   -0.69957E-04   -0.64448E-04  5824   0.818E-02    0.202E-01
DAV:  18    -0.534329976777E+03   -0.88318E-05   -0.13486E-04  4368   0.105E-01    0.194E-01
DAV:  19    -0.534329981979E+03   -0.52017E-05   -0.32475E-05  3560   0.501E-02
   1 F= -.53432998E+03 E0= -.53432998E+03  d E =-.670592E-15
```

This is critic2's table, with the atoms in order of atomic number. Volumes are in bohr³, each of 0.14818 Å³. The last column has the valence electrons in each basin, and the columns cp, ncp and mult, which label the sites, aren't used. Nor are Pop and Lap, the sums of the whole density and its Laplacian, which the cusps spoil.

```
* Integrated atomic properties
# Integrable properties 1 to 4
# Id   cp   ncp   Name  Z   mult     Volume            Pop             Lap          electrons
  1    1    1      B    5   --   1.02989553E+01  2.59216573E+00 -5.83420338E-03  5.99239321E-01
  2    2    2      B    5   --   1.00652342E+01  2.59431624E+00  5.99315491E-04  6.02126834E-01
  3    3    3      B    5   --   1.08469375E+01  2.59575535E+00  6.74998592E-03  6.04115183E-01
  4    4    4      B    5   --   1.05385491E+01  2.60038712E+00  1.54126577E-03  6.06423428E-01
  5    5    5      B    5   --   1.04419778E+01  2.60552374E+00 -5.37557398E-02  6.09136231E-01
  6    6    6      B    5   --   1.04182042E+01  2.59960118E+00 -3.20746029E-03  6.07373587E-01
  7    7    7      B    5   --   1.00800207E+01  2.59798719E+00 -5.97488946E-02  6.06160326E-01
  8    8    8      B    5   --   1.03885233E+01  2.59703310E+00 -2.45832685E-03  6.04737938E-01
  9    9    9      O    8   --   1.00885258E+02  9.53441686E+00  7.64164494E-03  7.54716624E+00
  10   10   10     O    8   --   1.01016192E+02  9.50937389E+00  4.33230421E-02  7.52196271E+00
  11   11   11     O    8   --   9.32007366E+01  9.45257948E+00 -2.79190364E-01  7.46810453E+00
  12   12   12     O    8   --   9.77810213E+01  9.54702809E+00 -6.41258705E-01  7.54596508E+00
  13   13   13     O    8   --   9.17536446E+01  9.47257989E+00  6.57520816E-02  7.47261930E+00
  14   14   14     O    8   --   9.55996059E+01  9.46015885E+00  6.32161967E-01  7.47789305E+00
  15   15   15     O    8   --   9.65331508E+01  9.54800695E+00  2.61691985E-02  7.53747586E+00
  16   16   16     O    8   --   1.02575304E+02  9.53995325E+00  7.35719424E-02  7.55111666E+00
  17   17   17     O    8   --   9.38865890E+01  9.48134481E+00 -1.54991318E-01  7.48956656E+00
  18   18   18     O    8   --   9.41341010E+01  9.51377294E+00 -1.02114795E+00  7.49518435E+00
  19   19   19     O    8   --   9.28727448E+01  9.45229549E+00  2.13001877E-01  7.46339105E+00
  20   20   20     O    8   --   9.46048277E+01  9.50163937E+00 -1.37175143E-01  7.49860674E+00
  21   21   21     O    8   --   9.48196538E+01  9.62721850E+00 -1.04812459E+00  7.57531690E+00
  22   22   22     O    8   --   9.33168417E+01  9.46526313E+00 -7.71201128E-02  7.46812152E+00
  23   23   23     O    8   --   1.01770989E+02  9.55343549E+00  3.06713446E-01  7.55433419E+00
  24   24   24     O    8   --   1.00759451E+02  9.54475275E+00  2.80379136E-01  7.54007281E+00
  25   25   25     O    8   --   9.40789811E+01  9.55916573E+00 -1.28788964E+00  7.50056829E+00
  26   26   26     O    8   --   9.55549088E+01  9.51037561E+00 -2.46692068E-02  7.49296348E+00
  27   27   27     O    8   --   8.88115946E+01  9.48793742E+00 -1.11683647E-01  7.49341576E+00
  28   28   28     O    8   --   9.31438430E+01  9.49638416E+00 -8.42932791E-02  7.50790952E+00
  29   29   29     O    8   --   9.93960140E+01  9.56902706E+00  2.26967238E-01  7.55864226E+00
  30   30   30     O    8   --   9.13964458E+01  9.48627222E+00 -4.62342331E-01  7.49569170E+00
  31   31   31     O    8   --   9.13459507E+01  9.50225979E+00  9.64220816E-01  7.50512074E+00
  32   32   32     O    8   --   9.84695668E+01  9.53733299E+00 -4.20377290E+00  7.53973828E+00
  33   33   33     Sb   51  --   1.09036682E+02  5.19289656E+01  5.43339372E-01  1.29129872E+01
  34   34   34     Sb   51  --   1.24451495E+02  4.73703166E+01  6.96515664E-01  1.29602881E+01
  35   35   35     Sb   51  --   1.15474635E+02  5.06183036E+01 -1.35506709E-01  1.29642441E+01
  36   36   36     Sb   51  --   1.22089396E+02  4.84685604E+01  1.12408642E-01  1.29743811E+01
  37   37   37     Sb   51  --   1.11572074E+02  4.78715595E+01  4.16328512E-01  1.29307586E+01
  38   38   38     Lu   71  --   8.04750213E+01  6.63040168E+01  1.65041524E-01  2.27012511E+01
  39   39   39     Lu   71  --   8.10778816E+01  6.79136073E+01  2.80607321E+00  2.27137569E+01
  40   40   40     Lu   71  --   8.11243984E+01  6.75422523E+01  2.20567064E+00  2.27020727E+01
------------------------------------------------------------------------------------------------
  Sum                            3.20608740E+03  6.97152926E+02 -3.52327056E-11  3.18000000E+02
```

critic2 took 11.7 s, reading the grids included, with 16 threads (AMD EPYC).

The basins hold 318.000 of the cell's 318 valence electrons, and fill 475.09 of its 475.09 Å³. An atom's charge is the valence count that the calculation gives it, less the electrons N in its basin. Its radius is that of a sphere of the basin's volume.

| Site | Atoms | Fractional position | Valence | N | Charge (e) | Volume (Å³) | Radius (Å) |
| --- | --- | --- | --- | --- | --- | --- | --- |
| Lu1 | 1 | 0.088 0.542 0.039 | 25 | 22.701 | +2.299 | 11.93 | 1.42 |
| Lu2 | 1 | 0.043 0.002 0.583 | 25 | 22.714 | +2.286 | 12.01 | 1.42 |
| Lu3 | 1 | 0.534 0.086 0.535 | 25 | 22.702 | +2.298 | 12.02 | 1.42 |
| B1 | 1 | 0.295 0.799 0.307 | 3 | 0.599 | +2.401 | 1.53 | 0.71 |
| B2 | 1 | 0.255 0.271 0.295 | 3 | 0.602 | +2.398 | 1.49 | 0.71 |
| B3 | 1 | 0.801 0.810 0.304 | 3 | 0.604 | +2.396 | 1.61 | 0.73 |
| B4 | 1 | 0.822 0.305 0.304 | 3 | 0.606 | +2.394 | 1.56 | 0.72 |
| B5 | 1 | 0.799 0.815 0.799 | 3 | 0.609 | +2.391 | 1.55 | 0.72 |
| B6 | 1 | 0.320 0.808 0.801 | 3 | 0.607 | +2.393 | 1.54 | 0.72 |
| B7 | 1 | 0.289 0.289 0.770 | 3 | 0.606 | +2.394 | 1.49 | 0.71 |
| B8 | 1 | 0.795 0.299 0.801 | 3 | 0.605 | +2.395 | 1.54 | 0.72 |
| Sb1 | 1 | 0.514 0.061 0.047 | 15 | 12.913 | +2.087 | 16.16 | 1.57 |
| Sb2 | 1 | 0.595 0.537 0.053 | 15 | 12.960 | +2.040 | 18.44 | 1.64 |
| Sb3 | 1 | 0.036 0.027 0.063 | 15 | 12.964 | +2.036 | 17.11 | 1.60 |
| Sb4 | 1 | 0.541 0.583 0.540 | 15 | 12.974 | +2.026 | 18.09 | 1.63 |
| Sb5 | 1 | 0.048 0.498 0.561 | 15 | 12.931 | +2.069 | 16.53 | 1.58 |
| O1 | 1 | 0.325 0.650 0.921 | 6 | 7.547 | -1.547 | 14.95 | 1.53 |
| O2 | 1 | 0.738 0.155 0.913 | 6 | 7.522 | -1.522 | 14.97 | 1.53 |
| O3 | 1 | 0.648 0.773 0.926 | 6 | 7.468 | -1.468 | 13.81 | 1.49 |
| O4 | 1 | 0.140 0.357 0.875 | 6 | 7.546 | -1.546 | 14.49 | 1.51 |
| O5 | 1 | 0.266 0.902 0.143 | 6 | 7.473 | -1.473 | 13.60 | 1.48 |
| O6 | 1 | 0.956 0.789 0.171 | 6 | 7.478 | -1.478 | 14.17 | 1.50 |
| O7 | 1 | 0.966 0.168 0.331 | 6 | 7.537 | -1.537 | 14.30 | 1.51 |
| O8 | 1 | 0.698 0.973 0.315 | 6 | 7.551 | -1.551 | 15.20 | 1.54 |
| O9 | 1 | 0.139 0.435 0.323 | 6 | 7.490 | -1.490 | 13.91 | 1.49 |
| O10 | 1 | 0.333 0.289 0.118 | 6 | 7.495 | -1.495 | 13.95 | 1.49 |
| O11 | 1 | 0.472 0.712 0.309 | 6 | 7.463 | -1.463 | 13.76 | 1.49 |
| O12 | 1 | 0.834 0.440 0.145 | 6 | 7.499 | -1.499 | 14.02 | 1.50 |
| O13 | 1 | 0.292 0.119 0.418 | 6 | 7.575 | -1.575 | 14.05 | 1.50 |
| O14 | 1 | 0.773 0.647 0.418 | 6 | 7.468 | -1.468 | 13.83 | 1.49 |
| O15 | 1 | 0.168 0.782 0.453 | 6 | 7.554 | -1.554 | 15.08 | 1.53 |
| O16 | 1 | 0.660 0.321 0.419 | 6 | 7.540 | -1.540 | 14.93 | 1.53 |
| O17 | 1 | 0.438 0.159 0.813 | 6 | 7.501 | -1.501 | 13.94 | 1.49 |
| O18 | 1 | 0.729 0.471 0.822 | 6 | 7.493 | -1.493 | 14.16 | 1.50 |
| O19 | 1 | 0.300 0.342 0.591 | 6 | 7.493 | -1.493 | 13.16 | 1.46 |
| O20 | 1 | 0.444 0.823 0.643 | 6 | 7.508 | -1.508 | 13.80 | 1.49 |
| O21 | 1 | 0.967 0.748 0.825 | 6 | 7.559 | -1.559 | 14.73 | 1.52 |
| O22 | 1 | 0.934 0.273 0.658 | 6 | 7.496 | -1.496 | 13.54 | 1.48 |
| O23 | 1 | 0.182 0.962 0.820 | 6 | 7.505 | -1.505 | 13.54 | 1.48 |
| O24 | 1 | 0.773 0.944 0.650 | 6 | 7.540 | -1.540 | 14.59 | 1.52 |

For an error bar the charges were found again in r²SCAN with lighter settings: 500 eV, a 2×2×2 mesh, a grid of 120×120×120 points and no rVV10.

```
* Integrated atomic properties
# Integrable properties 1 to 4
# Id   cp   ncp   Name  Z   mult     Volume            Pop             Lap          electrons
  1    1    1      B    5   --   1.05101239E+01  2.60507767E+00  8.10230486E-02  6.10514595E-01
  2    2    2      B    5   --   1.02852319E+01  2.60047059E+00  2.87355419E-02  6.13750969E-01
  3    3    3      B    5   --   1.10692070E+01  2.60748937E+00  6.20185936E-02  6.15157027E-01
  4    4    4      B    5   --   1.07502055E+01  2.60563237E+00  1.05446086E-02  6.17791856E-01
  5    5    5      B    5   --   1.06386792E+01  2.61587076E+00  8.02310968E-02  6.20335283E-01
  6    6    6      B    5   --   1.06294107E+01  2.61333775E+00  4.04835875E-02  6.18877357E-01
  7    7    7      B    5   --   1.02933170E+01  2.60603862E+00  7.08200315E-02  6.17948812E-01
  8    8    8      B    5   --   1.05963904E+01  2.61104538E+00  1.16155131E-01  6.16058814E-01
  9    9    9      O    8   --   1.00786953E+02  9.54589409E+00  2.36735729E-01  7.54263677E+00
  10   10   10     O    8   --   1.00968331E+02  9.47607682E+00  3.67749451E-02  7.51835987E+00
  11   11   11     O    8   --   9.31089933E+01  9.51373102E+00  1.38381559E-01  7.46584606E+00
  12   12   12     O    8   --   9.76228550E+01  9.59536247E+00 -6.64245726E-01  7.54085409E+00
  13   13   13     O    8   --   9.16811874E+01  9.49479474E+00 -1.99529690E-01  7.46973380E+00
  14   14   14     O    8   --   9.55235584E+01  9.44611819E+00  2.04637202E-01  7.47468364E+00
  15   15   15     O    8   --   9.63935653E+01  9.57449160E+00  4.48543759E-01  7.53283851E+00
  16   16   16     O    8   --   1.02411458E+02  9.53387025E+00  5.17194707E-01  7.54603331E+00
  17   17   17     O    8   --   9.37807739E+01  9.49026708E+00  4.48299745E-01  7.48653481E+00
  18   18   18     O    8   --   9.40546953E+01  9.54212435E+00  7.79446344E-01  7.49143179E+00
  19   19   19     O    8   --   9.27847101E+01  9.44207001E+00 -7.09222118E-01  7.46008716E+00
  20   20   20     O    8   --   9.45149556E+01  9.50025932E+00 -4.96543407E-01  7.49553517E+00
  21   21   21     O    8   --   9.46918252E+01  9.61542942E+00 -2.33154483E+00  7.57017625E+00
  22   22   22     O    8   --   9.32266112E+01  9.45127566E+00  4.17278588E-01  7.46521429E+00
  23   23   23     O    8   --   1.01650315E+02  9.54582692E+00 -1.94876766E-01  7.55002544E+00
  24   24   24     O    8   --   1.00599828E+02  9.52632860E+00 -7.57840182E-02  7.53575503E+00
  25   25   25     O    8   --   9.40282161E+01  9.47314159E+00 -1.57454438E+00  7.49770523E+00
  26   26   26     O    8   --   9.54662027E+01  9.44725324E+00  1.90427233E-01  7.48939848E+00
  27   27   27     O    8   --   8.87325879E+01  9.67073053E+00  1.20508956E+00  7.48973353E+00
  28   28   28     O    8   --   9.30283681E+01  9.52392082E+00  5.09207006E-01  7.50459069E+00
  29   29   29     O    8   --   9.92461205E+01  9.66173152E+00 -1.27555494E-01  7.55371026E+00
  30   30   30     O    8   --   9.13391932E+01  9.56492167E+00 -1.55469815E+00  7.49260461E+00
  31   31   31     O    8   --   9.12521003E+01  9.48054829E+00  1.94344121E+00  7.50194680E+00
  32   32   32     O    8   --   9.83978334E+01  9.55816733E+00  2.76994509E+00  7.53532648E+00
  33   33   33     Sb   51  --   1.09072092E+02  4.71433094E+01 -8.00911139E-02  1.29124154E+01
  34   34   34     Sb   51  --   1.24531274E+02  4.70040874E+01  1.18811394E-01  1.29592721E+01
  35   35   35     Sb   51  --   1.15502991E+02  4.71130471E+01 -7.86088614E-02  1.29634564E+01
  36   36   36     Sb   51  --   1.22126910E+02  4.94969561E+01 -2.59580662E+00  1.29733636E+01
  37   37   37     Sb   51  --   1.11589481E+02  4.74984933E+01 -1.65540463E-01  1.29295068E+01
  38   38   38     Lu   71  --   8.06474390E+01  6.54960593E+01  5.61029306E-01  2.27027516E+01
  39   39   39     Lu   71  --   8.12224210E+01  6.99963658E+01 -2.78437499E+00  2.27144900E+01
  40   40   40     Lu   71  --   8.13309896E+01  6.67368240E+01  2.61771161E+00  2.27035468E+01
------------------------------------------------------------------------------------------------
  Sum                            3.20608740E+03  6.90024440E+02  6.01296790E-13  3.17999999E+02
```

critic2 took 4.8 s, reading the grids included, with 16 threads (Intel(R) Xeon(R) Processor).

Then they were found with those settings in the hybrid HSE06.

```
       N       E                     dE             d eps       ncg     rms          rms(c)
DAV:   1    -0.361372517292E+03   -0.36137E+03   -0.40511E+00  4236   0.850E+01    0.210E+00
DAV:   2    -0.361637487846E+03   -0.26497E+00   -0.26609E+00  5240   0.113E+01    0.123E+00
DAV:   3    -0.361674677882E+03   -0.37190E-01   -0.40445E-01  4360   0.402E+00    0.129E+00
DAV:   4    -0.361674864508E+03   -0.18663E-03   -0.82654E-02  4296   0.164E+00    0.955E-01
DAV:   5    -0.361673720148E+03    0.11444E-02   -0.25673E-02  3860   0.147E+00    0.724E-01
DAV:   6    -0.361672444383E+03    0.12758E-02   -0.92991E-03  3192   0.101E+00    0.556E-01
DAV:   7    -0.361671820285E+03    0.62410E-03   -0.61037E-03  2592   0.811E-01    0.420E-01
DAV:   8    -0.361671321116E+03    0.49917E-03   -0.19880E-03  2016   0.743E-01    0.315E-01
DAV:   9    -0.361671078137E+03    0.24298E-03   -0.15977E-03  1896   0.574E-01    0.236E-01
DAV:  10    -0.361670950282E+03    0.12786E-03   -0.98614E-04  1700   0.590E-01    0.179E-01
DAV:  11    -0.361670904890E+03    0.45392E-04   -0.82499E-04  1660   0.512E-01    0.139E-01
DAV:  12    -0.361670908448E+03   -0.35585E-05   -0.74580E-04  1612   0.497E-01    0.105E-01
DAV:  13    -0.361670941321E+03   -0.32873E-04   -0.70063E-04  1600   0.471E-01    0.812E-02
DAV:  14    -0.361670989762E+03   -0.48441E-04   -0.66847E-04  1612   0.457E-01
   1 F= -.36167099E+03 E0= -.36167099E+03  d E =-.142121E-32
```

```
* Integrated atomic properties
# Integrable properties 1 to 4
# Id   cp   ncp   Name  Z   mult     Volume            Pop             Lap          electrons
  1    1    1      B    5   --   1.07535067E+01  2.62057812E+00  7.95363387E-02  6.25958375E-01
  2    2    2      B    5   --   1.05173011E+01  2.61554843E+00  2.95511211E-02  6.28773757E-01
  3    3    3      B    5   --   1.13104992E+01  2.62275956E+00  5.78913655E-02  6.30381339E-01
  4    4    4      B    5   --   1.09879808E+01  2.62121346E+00  1.03781914E-02  6.33315776E-01
  5    5    5      B    5   --   1.08670999E+01  2.63165211E+00  8.32766346E-02  6.36040967E-01
  6    6    6      B    5   --   1.08563207E+01  2.62853824E+00  3.85182140E-02  6.34017290E-01
  7    7    7      B    5   --   1.05219980E+01  2.62150956E+00  7.20672177E-02  6.33358517E-01
  8    8    8      B    5   --   1.08344479E+01  2.62677772E+00  1.17063462E-01  6.31718740E-01
  9    9    9      O    8   --   1.01011670E+02  9.55284737E+00  2.07409606E-01  7.54936608E+00
  10   10   10     O    8   --   1.01254194E+02  9.48216640E+00 -2.18052949E-02  7.52426936E+00
  11   11   11     O    8   --   9.32743857E+01  9.51819871E+00  1.13526422E-01  7.47006182E+00
  12   12   12     O    8   --   9.78805961E+01  9.60342527E+00 -5.75696346E-01  7.54870375E+00
  13   13   13     O    8   --   9.18530006E+01  9.50039306E+00 -1.69730461E-01  7.47510391E+00
  14   14   14     O    8   --   9.56840096E+01  9.45117459E+00  2.56154198E-01  7.47961525E+00
  15   15   15     O    8   --   9.66506651E+01  9.58340833E+00  3.73394072E-01  7.54142881E+00
  16   16   16     O    8   --   1.02670357E+02  9.54083232E+00  5.00169760E-01  7.55279799E+00
  17   17   17     O    8   --   9.39173004E+01  9.49397390E+00  4.97441663E-01  7.49010330E+00
  18   18   18     O    8   --   9.43276529E+01  9.54912654E+00  6.27536464E-01  7.49826666E+00
  19   19   19     O    8   --   9.30085053E+01  9.44899588E+00 -6.43345994E-01  7.46675079E+00
  20   20   20     O    8   --   9.46749776E+01  9.50637806E+00 -4.40191355E-01  7.50140134E+00
  21   21   21     O    8   --   9.47611024E+01  9.61869143E+00 -2.25416086E+00  7.57333666E+00
  22   22   22     O    8   --   9.33646830E+01  9.45559053E+00  4.63798891E-01  7.46930574E+00
  23   23   23     O    8   --   1.01930294E+02  9.55326903E+00 -1.40179225E-01  7.55732187E+00
  24   24   24     O    8   --   1.00871802E+02  9.53487647E+00 -3.87624302E-02  7.54406381E+00
  25   25   25     O    8   --   9.41196798E+01  9.47584564E+00 -1.51380282E+00  7.50026966E+00
  26   26   26     O    8   --   9.57139616E+01  9.45330212E+00  1.34395436E-01  7.49518805E+00
  27   27   27     O    8   --   8.89358435E+01  9.67699506E+00  1.18348593E+00  7.49587893E+00
  28   28   28     O    8   --   9.32063295E+01  9.53021839E+00  5.08054288E-01  7.51070318E+00
  29   29   29     O    8   --   9.94076007E+01  9.66738140E+00 -4.94307489E-02  7.55918640E+00
  30   30   30     O    8   --   9.14450334E+01  9.56918034E+00 -1.60902770E+00  7.49673814E+00
  31   31   31     O    8   --   9.14150429E+01  9.48630048E+00  1.84772314E+00  7.50745936E+00
  32   32   32     O    8   --   9.85449312E+01  9.56387127E+00  2.17344980E+00  7.54090687E+00
  33   33   33     Sb   51  --   1.08088877E+02  4.71076933E+01 -1.21480845E-01  1.28770518E+01
  34   34   34     Sb   51  --   1.23687628E+02  4.69718592E+01  2.50363874E-01  1.29274232E+01
  35   35   35     Sb   51  --   1.14445642E+02  4.70737479E+01 -6.19391746E-02  1.29245460E+01
  36   36   36     Sb   51  --   1.21301642E+02  4.94637491E+01 -2.50933937E+00  1.29404149E+01
  37   37   37     Sb   51  --   1.10656391E+02  4.74623685E+01 -3.07457366E-01  1.28936802E+01
  38   38   38     Lu   71  --   8.00350523E+01  6.54671325E+01  3.85673955E-01  2.26746768E+01
  39   39   39     Lu   71  --   8.06050555E+01  6.99658216E+01 -2.00370482E+00  2.26849752E+01
  40   40   40     Lu   71  --   8.06943396E+01  6.67080745E+01  2.44919477E+00  2.26754390E+01
------------------------------------------------------------------------------------------------
  Sum                            3.20608740E+03  6.90025466E+02  4.97824004E-13  3.17999999E+02
```

The error bar is the root of the sum of the squares of the two changes in each element's mean. It covers the settings and the choice between these two functionals, and not the choice of how to divide space.

| Element | First run (e) | Lighter settings (e) | HSE06 (e) | ± |
| --- | --- | --- | --- | --- |
| Lu | +2.294 | +2.293 | +2.322 | 0.029 |
| B | +2.395 | +2.384 | +2.368 | 0.019 |
| Sb | +2.051 | +2.052 | +2.087 | 0.035 |
| O | -1.513 | -1.509 | -1.515 | 0.007 |

Hirshfeld's rule divides space otherwise. It shares the density at each point among the atoms in proportion to their free, neutral densities, and usually gives smaller charges. Here it was applied to the smooth valence density of the first run.

```
* Integrated atomic properties
# Integrable properties 1 to 4
# Id   cp   ncp   Name  Z   mult     Volume            Pop             Lap          electrons
  1    1    1      B    5   --   6.88727595E+01  4.76852974E+00  4.03750324E+00  2.79756004E+00
  2    2    2      B    5   --   6.50953711E+01  4.76867209E+00  4.04747831E+00  2.80212472E+00
  3    3    3      B    5   --   7.05223960E+01  4.75385831E+00  4.02973882E+00  2.78383789E+00
  4    4    4      B    5   --   6.80134749E+01  4.77755600E+00  4.01569885E+00  2.80663376E+00
  5    5    5      B    5   --   6.80642261E+01  4.77929988E+00  4.04373288E+00  2.80888000E+00
  6    6    6      B    5   --   6.58459826E+01  4.76841489E+00  4.01395036E+00  2.80073939E+00
  7    7    7      B    5   --   6.55254946E+01  4.78350856E+00  3.98689569E+00  2.81662925E+00
  8    8    8      B    5   --   6.90384280E+01  4.77102255E+00  4.00792699E+00  2.80019101E+00
  9    9    9      O    8   --   5.69402494E+01  8.31722102E+00 -2.69972360E+00  6.32713210E+00
  10   10   10     O    8   --   5.63709172E+01  8.27455673E+00 -2.80517767E+00  6.27643871E+00
  11   11   11     O    8   --   5.41795558E+01  8.24788775E+00 -2.82504492E+00  6.25297746E+00
  12   12   12     O    8   --   5.59525181E+01  8.32917039E+00 -2.66682061E+00  6.32533389E+00
  13   13   13     O    8   --   5.33460763E+01  8.25775879E+00 -2.83605943E+00  6.24726569E+00
  14   14   14     O    8   --   5.43197236E+01  8.24280900E+00 -2.83125293E+00  6.25459295E+00
  15   15   15     O    8   --   5.53167987E+01  8.33006256E+00 -2.73784389E+00  6.31655973E+00
  16   16   16     O    8   --   5.78426345E+01  8.32767724E+00 -2.65894305E+00  6.33639314E+00
  17   17   17     O    8   --   5.36708508E+01  8.25677102E+00 -2.84144981E+00  6.25881016E+00
  18   18   18     O    8   --   5.41870634E+01  8.28943781E+00 -2.81630460E+00  6.26391620E+00
  19   19   19     O    8   --   5.44438739E+01  8.25234960E+00 -2.78032702E+00  6.25308237E+00
  20   20   20     O    8   --   5.41288192E+01  8.28758464E+00 -2.83672467E+00  6.28057878E+00
  21   21   21     O    8   --   5.41923189E+01  8.37548325E+00 -2.75855189E+00  6.32170252E+00
  22   22   22     O    8   --   5.41872968E+01  8.25733290E+00 -2.81981459E+00  6.24975415E+00
  23   23   23     O    8   --   5.66345661E+01  8.32764265E+00 -2.71496010E+00  6.32627990E+00
  24   24   24     O    8   --   5.62802993E+01  8.32690882E+00 -2.76723673E+00  6.31919751E+00
  25   25   25     O    8   --   5.36541108E+01  8.32113440E+00 -2.85401518E+00  6.25525993E+00
  26   26   26     O    8   --   5.56161377E+01  8.29520598E+00 -2.76835462E+00  6.26713102E+00
  27   27   27     O    8   --   5.24093973E+01  8.26240541E+00 -2.82353686E+00  6.26141657E+00
  28   28   28     O    8   --   5.33628845E+01  8.26363030E+00 -2.84817471E+00  6.27099212E+00
  29   29   29     O    8   --   5.61543812E+01  8.33914412E+00 -2.73500888E+00  6.32793018E+00
  30   30   30     O    8   --   5.27979520E+01  8.25580369E+00 -2.84719958E+00  6.26027956E+00
  31   31   31     O    8   --   5.28631811E+01  8.26757635E+00 -2.86567632E+00  6.26468302E+00
  32   32   32     O    8   --   5.55975243E+01  8.31814377E+00 -2.72628121E+00  6.32269864E+00
  33   33   33     Sb   51  --   1.67709752E+02  5.33289143E+01  4.04583576E+00  1.43257167E+01
  34   34   34     Sb   51  --   1.78144426E+02  4.87405931E+01  3.89151937E+00  1.43436615E+01
  35   35   35     Sb   51  --   1.68218693E+02  5.19423750E+01  3.78707453E+00  1.43014825E+01
  36   36   36     Sb   51  --   1.73867815E+02  4.98090763E+01  3.80927492E+00  1.43281137E+01
  37   37   37     Sb   51  --   1.66218514E+02  4.92376429E+01  3.96093695E+00  1.43102948E+01
  38   38   38     Lu   71  --   1.67967940E+02  6.80304949E+01  5.13659483E+00  2.43861431E+01
  39   39   39     Lu   71  --   1.61443777E+02  6.96133277E+01  4.97522949E+00  2.43725287E+01
  40   40   40     Lu   71  --   1.67089220E+02  6.92559419E+01  5.07509192E+00  2.43750567E+01
------------------------------------------------------------------------------------------------
  Sum                            3.20608740E+03  6.97152926E+02  1.38662415E-10  3.18000000E+02
```

critic2 took 28.4 s, reading the grids included, with 16 threads (AMD EPYC).

| Element | Valence | Mean N | Hirshfeld charge (e) | Bader charge (e) |
| --- | --- | --- | --- | --- |
| Lu | 25 | 24.378 | +0.622 | +2.294 |
| B | 3 | 2.802 | +0.198 | +2.395 |
| Sb | 15 | 14.322 | +0.678 | +2.051 |
| O | 6 | 6.285 | -0.285 | -1.513 |

The nominal charges are oxidation states that were assumed with the composition, and not calculated, so they need not be this structure's. Against them the mean Bader charges are Lu +2.29 for +3 (76%), B +2.40 for +3 (80%), Sb +2.05 for +3 (68%) and O -1.51 for -2 (76%).

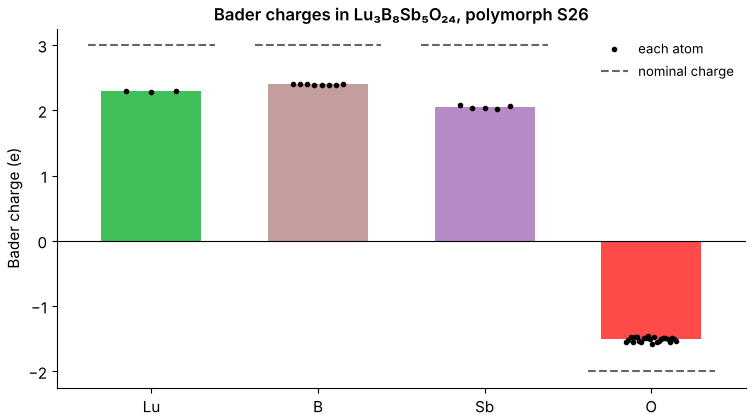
The Bader charge of each atom (dots) and each element's mean (bars), with the assumed nominal charges (dashed).

Neighbours are pairs with no third atom in the sphere that they span, and within 1.2 times either atom's nearest distance, with each distance scaled by the two covalent radii. A contact with under a fifth of the density of the densest one between the same elements is left out, as is one whose line dips twice. Along each pair's straight line the density of all electrons was interpolated, and its least value found. That lies close to the bond critical point of an unbent bond. It is low where closed shells touch, and higher where electrons are shared. Its place divides the distance into two radii.

| Pair | Distance (Å) | In the cell | Least density (e/Å³) | First radius (Å) | Second radius (Å) |
| --- | --- | --- | --- | --- | --- |
| B7–O4 | 1.331 | 1 | 1.589 | 0.44 | 0.89 |
| B3–O8 | 1.335 | 1 | 1.569 | 0.44 | 0.89 |
| B1–O15 | 1.339 | 1 | 1.559 | 0.44 | 0.90 |
| B2–O13 | 1.341 | 1 | 1.563 | 0.44 | 0.90 |
| B6–O1 | 1.344 | 1 | 1.537 | 0.44 | 0.90 |
| B4–O7 | 1.355 | 1 | 1.497 | 0.45 | 0.91 |
| B8–O2 | 1.356 | 1 | 1.457 | 0.45 | 0.91 |
| B5–O21 | 1.358 | 1 | 1.476 | 0.45 | 0.91 |
| B8–O18 | 1.366 | 1 | 1.436 | 0.45 | 0.92 |
| B5–O24 | 1.367 | 1 | 1.444 | 0.45 | 0.92 |
| B4–O16 | 1.372 | 1 | 1.427 | 0.45 | 0.92 |
| B7–O17 | 1.383 | 1 | 1.359 | 0.46 | 0.93 |
| B1–O11 | 1.385 | 1 | 1.362 | 0.46 | 0.93 |
| B8–O22 | 1.386 | 1 | 1.364 | 0.46 | 0.93 |
| B1–O5 | 1.389 | 1 | 1.333 | 0.46 | 0.93 |
| B7–O19 | 1.389 | 1 | 1.361 | 0.46 | 0.93 |
| B2–O10 | 1.391 | 1 | 1.346 | 0.46 | 0.93 |
| B6–O20 | 1.391 | 1 | 1.348 | 0.46 | 0.93 |
| B3–O14 | 1.396 | 1 | 1.310 | 0.46 | 0.94 |
| B6–O23 | 1.400 | 1 | 1.318 | 0.46 | 0.94 |
| B2–O9 | 1.402 | 1 | 1.305 | 0.46 | 0.94 |
| B5–O3 | 1.404 | 1 | 1.272 | 0.46 | 0.94 |
| B3–O6 | 1.408 | 1 | 1.281 | 0.46 | 0.94 |
| B4–O12 | 1.421 | 1 | 1.241 | 0.47 | 0.95 |
| Sb2–O3 | 1.979 | 1 | 0.825 | 1.01 | 0.97 |
| Sb4–O14 | 1.994 | 1 | 0.808 | 1.02 | 0.98 |
| Sb3–O5 | 2.016 | 1 | 0.770 | 1.03 | 0.99 |
| Sb4–O11 | 2.016 | 1 | 0.778 | 1.03 | 0.99 |
| Sb2–O18 | 2.036 | 1 | 0.732 | 1.04 | 1.00 |
| Sb1–O17 | 2.048 | 1 | 0.712 | 1.04 | 1.00 |
| Sb5–O9 | 2.050 | 1 | 0.716 | 1.05 | 1.00 |
| Sb1–O2 | 2.057 | 1 | 0.672 | 1.05 | 1.01 |
| Sb3–O6 | 2.066 | 1 | 0.701 | 1.03 | 1.03 |
| Sb5–O19 | 2.079 | 1 | 0.682 | 1.06 | 1.02 |
| Sb1–O10 | 2.082 | 1 | 0.669 | 1.04 | 1.04 |
| Sb5–O22 | 2.118 | 1 | 0.630 | 1.08 | 1.04 |
| Sb2–O12 | 2.122 | 1 | 0.618 | 1.06 | 1.06 |
| Sb3–O23 | 2.142 | 1 | 0.590 | 1.07 | 1.07 |
| Sb4–O20 | 2.177 | 1 | 0.551 | 1.09 | 1.09 |
| Lu2–O15 | 2.174 | 1 | 0.514 | 1.15 | 1.02 |
| Lu3–O8 | 2.178 | 1 | 0.515 | 1.15 | 1.02 |
| Lu1–O4 | 2.179 | 1 | 0.505 | 1.15 | 1.02 |
| Lu1–O1 | 2.196 | 1 | 0.493 | 1.16 | 1.03 |
| Lu3–O24 | 2.234 | 1 | 0.451 | 1.16 | 1.07 |
| Lu1–O21 | 2.239 | 1 | 0.446 | 1.16 | 1.07 |
| Lu2–O7 | 2.242 | 1 | 0.446 | 1.17 | 1.08 |
| Lu3–O16 | 2.244 | 1 | 0.444 | 1.17 | 1.08 |
| Lu2–O24 | 2.255 | 1 | 0.440 | 1.17 | 1.08 |
| Lu1–O12 | 2.282 | 1 | 0.402 | 1.19 | 1.10 |
| Lu2–O22 | 2.287 | 1 | 0.392 | 1.19 | 1.10 |
| Lu3–O20 | 2.288 | 1 | 0.393 | 1.19 | 1.10 |
| Lu3–O13 | 2.346 | 1 | 0.339 | 1.22 | 1.13 |
| Lu1–O9 | 2.350 | 1 | 0.334 | 1.20 | 1.15 |
| Lu2–O13 | 2.363 | 1 | 0.328 | 1.21 | 1.16 |
| Lu1–O6 | 2.368 | 1 | 0.318 | 1.21 | 1.16 |
| Lu3–O19 | 2.382 | 1 | 0.309 | 1.21 | 1.17 |
| Lu3–O17 | 2.393 | 1 | 0.303 | 1.22 | 1.17 |
| Lu2–O23 | 2.424 | 1 | 0.284 | 1.24 | 1.19 |
| Lu1–O10 | 2.438 | 1 | 0.271 | 1.24 | 1.19 |
| Lu2–O21 | 2.463 | 1 | 0.268 | 1.26 | 1.21 |

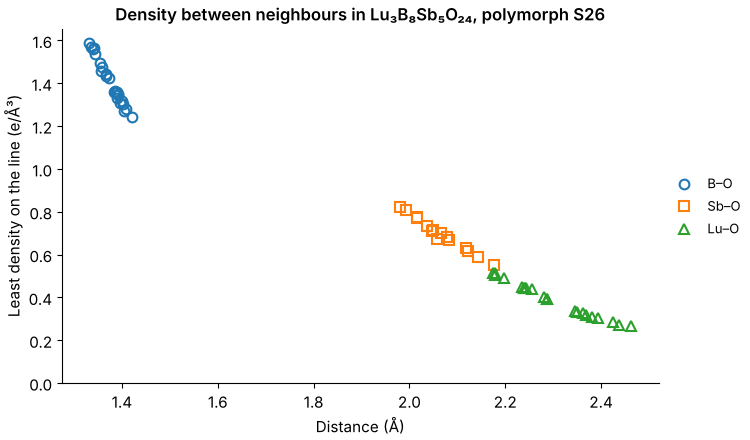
The least electron density on the straight line between each pair of neighbours, against their distance.

This is the density in e/Å³ along the densest contact of each pair of elements, against the share of the way from the first atom to the second.

| Share | B–O, 1.33 Å | Sb–O, 1.98 Å | Lu–O, 2.18 Å |
| --- | --- | --- | --- |
| 0.15 | 13.2 | 37.1 | 67 |
| 0.20 | 4.77 | 24.4 | 19.4 |
| 0.25 | 2.3 | 13.1 | 8.33 |
| 0.30 | 1.66 | 6.09 | 4.29 |
| 0.35 | 1.6 | 2.84 | 2.25 |
| 0.40 | 1.75 | 1.49 | 1.21 |
| 0.45 | 2 | 0.973 | 0.714 |
| 0.50 | 2.34 | 0.83 | 0.532 |
| 0.55 | 2.77 | 0.884 | 0.533 |
| 0.60 | 3.32 | 1.1 | 0.694 |
| 0.65 | 4.03 | 1.5 | 1.03 |
| 0.70 | 4.9 | 2.15 | 1.63 |
| 0.75 | 5.91 | 3.14 | 2.6 |
| 0.80 | 7.32 | 4.53 | 4.12 |
| 0.85 | 12.4 | 6.27 | 6.15 |

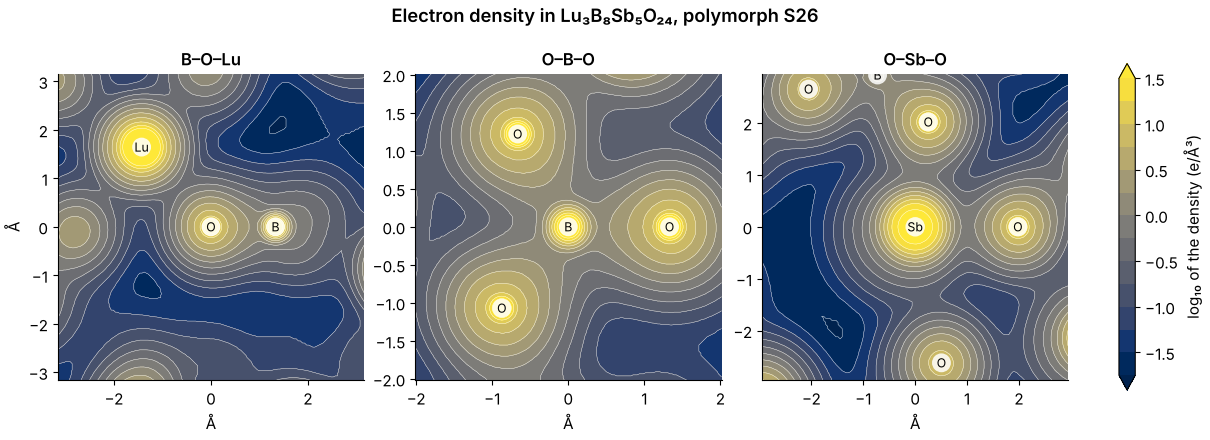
The density of all electrons in planes through B–O–Lu, O–B–O and O–Sb–O, with contours a quarter of a decade apart. Atoms within 0.35 Å of a plane are labelled.

The electron localisation function, ELF, is near 1 where electrons pair, 0.5 in a uniform gas, and near 0 between closed shells. It was found from the smooth valence orbitals on a grid of 50×48×50 points, so it is only qualitative near a nucleus, and means nothing inside the cores. These are its values along the same lines.

| Share | B–O | Sb–O | Lu–O |
| --- | --- | --- | --- |
| 0.25 | 0.49 | 0.04 | 0.70 |
| 0.30 | 0.69 | 0.10 | 0.66 |
| 0.35 | 0.81 | 0.20 | 0.55 |
| 0.40 | 0.86 | 0.27 | 0.37 |
| 0.45 | 0.88 | 0.31 | 0.20 |
| 0.50 | 0.88 | 0.37 | 0.14 |
| 0.55 | 0.87 | 0.50 | 0.24 |
| 0.60 | 0.85 | 0.67 | 0.51 |
| 0.65 | 0.81 | 0.79 | 0.76 |
| 0.70 | 0.74 | 0.82 | 0.85 |
| 0.75 | 0.64 | 0.80 | 0.86 |

| Pair | Mean ELF where the density is least |
| --- | --- |
| B–O | 0.75 |
| Sb–O | 0.35 |
| Lu–O | 0.12 |

Only the outer shell of B counts in this ELF, which raises it beside that element even where a bond is ionic. A high value there doesn't show covalent bonding.

Its maxima above 0.6 that lie over 0.45 Å from every nucleus mark bonding pairs, lone pairs, or the closed outer shell of an anion or a cation. One this close to a heavy atom can lie inside its core. In a void with almost no density the function is unreliable. Those over 0.5 Å beyond the nearest atom's covalent radius aren't listed. This is the highest beside each site.

| Nearest site | ELF | Fractional position | Distance (Å) | Next nearest | Its distance (Å) |
| --- | --- | --- | --- | --- | --- |
| O18 | 0.89 | 0.780 0.521 0.780 | 0.62 | B8 | 1.71 |
| O3 | 0.89 | 0.580 0.812 0.900 | 0.61 | B5 | 1.72 |
| O11 | 0.89 | 0.540 0.729 0.260 | 0.61 | B1 | 1.84 |
| O14 | 0.89 | 0.820 0.583 0.400 | 0.57 | B3 | 1.72 |
| O5 | 0.89 | 0.320 0.875 0.080 | 0.62 | B1 | 1.75 |
| O16 | 0.89 | 0.740 0.312 0.360 | 0.69 | B4 | 0.69 |
| O10 | 0.89 | 0.320 0.354 0.060 | 0.59 | B2 | 1.82 |
| O9 | 0.88 | 0.200 0.354 0.320 | 0.69 | B2 | 0.73 |
| O19 | 0.88 | 0.360 0.312 0.540 | 0.58 | B7 | 1.78 |
| O22 | 0.88 | 0.860 0.292 0.720 | 0.68 | B8 | 0.72 |
| B6 | 0.88 | 0.320 0.729 0.860 | 0.67 | O1 | 0.68 |
| O20 | 0.88 | 0.380 0.812 0.720 | 0.70 | B6 | 0.70 |
| O6 | 0.88 | 0.880 0.792 0.240 | 0.71 | B3 | 0.71 |
| B7 | 0.88 | 0.360 0.229 0.800 | 0.68 | O17 | 0.71 |
| O12 | 0.88 | 0.820 0.375 0.220 | 0.68 | B4 | 0.74 |
| O17 | 0.88 | 0.500 0.125 0.760 | 0.62 | B7 | 1.80 |
| O2 | 0.88 | 0.760 0.229 0.860 | 0.66 | B8 | 0.70 |
| O23 | 0.88 | 0.180 0.042 0.780 | 0.62 | B6 | 1.86 |
| B8 | 0.88 | 0.760 0.375 0.820 | 0.64 | O18 | 0.74 |
| O24 | 0.88 | 0.780 0.875 0.720 | 0.67 | B5 | 0.71 |
| B1 | 0.88 | 0.240 0.792 0.380 | 0.64 | O15 | 0.71 |
| O21 | 0.88 | 0.880 0.771 0.820 | 0.68 | B5 | 0.69 |
| O7 | 0.88 | 0.040 0.167 0.280 | 0.62 | B4 | 1.76 |
| O13 | 0.88 | 0.260 0.188 0.360 | 0.65 | B2 | 0.72 |
| O1 | 0.88 | 0.380 0.583 0.900 | 0.62 | B6 | 1.71 |
| B4 | 0.88 | 0.900 0.250 0.320 | 0.67 | O7 | 0.71 |
| O8 | 0.88 | 0.720 0.042 0.260 | 0.63 | B3 | 1.73 |
| O15 | 0.87 | 0.100 0.833 0.460 | 0.57 | B1 | 1.71 |
| O4 | 0.87 | 0.080 0.396 0.840 | 0.59 | B7 | 1.66 |
| Sb2 | 0.85 | 0.480 0.458 0.200 | 1.40 | O10 | 2.41 |
| Sb4 | 0.85 | 0.500 0.458 0.700 | 1.41 | B7 | 2.35 |
| Sb3 | 0.77 | 0.920 0.188 0.040 | 1.34 | O2 | 2.17 |
| Sb5 | 0.76 | 0.940 0.646 0.600 | 1.30 | B5 | 2.27 |
| Lu2 | 0.71 | 0.000 0.000 0.540 | 0.57 | O7 | 1.87 |
| Lu3 | 0.71 | 0.540 0.125 0.460 | 0.60 | O8 | 1.89 |
| Sb1 | 0.71 | 0.580 0.917 0.140 | 1.24 | O11 | 2.05 |
| Lu1 | 0.71 | 0.100 0.562 0.960 | 0.61 | O21 | 1.82 |

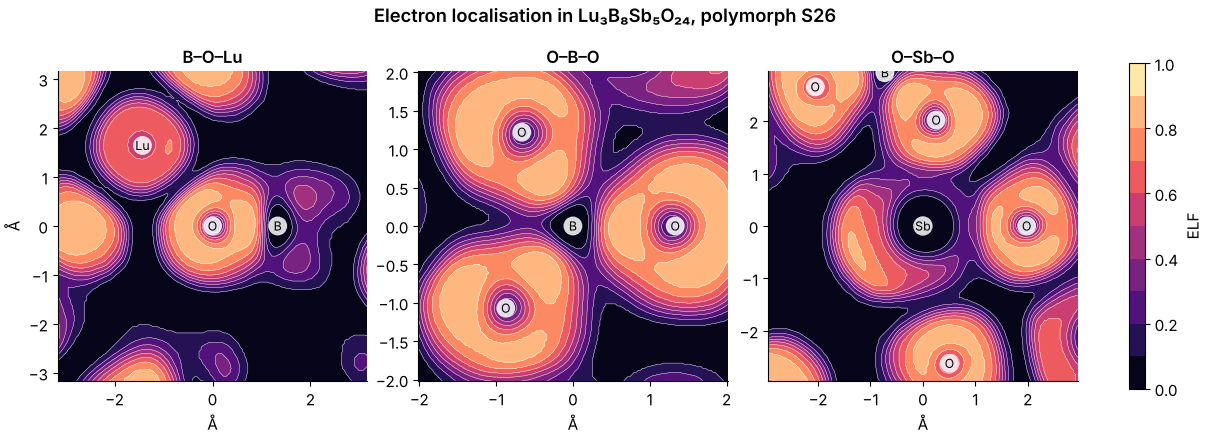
The electron localisation function of the valence electrons in planes through B–O–Lu, O–B–O and O–Sb–O. Atoms within 0.35 Å of a plane are labelled, and values inside their cores mean nothing. Any specks or ragged edges where the density is low are numerical noise.

VASP averages an electron's electrostatic energy in the smooth density over a small sphere round each nucleus. Between atoms of one element, a lower energy tends to bind the core electrons more tightly. It isn't a core level, which also feels exchange and correlation, and the true shape of the atom's own shells inside its sphere. So calculated core levels can split by more or less. These are VASP's values in eV, with the atoms in order of atomic number.

```
 average (electrostatic) potential at core
       1 -30.1866       2 -30.0933       3 -30.1370       4 -29.6454       5 -29.7312
       6 -29.9874       7 -30.0900       8 -30.3410       9-119.6841      10-120.3924
      11-120.4426      12-119.7121      13-120.7293      14-120.6835      15-119.3137
      16-119.5244      17-120.5924      18-120.4548      19-120.6310      20-120.2412
      21-119.5694      22-120.6115      23-119.8172      24-119.6406      25-120.7073
      26-120.4975      27-120.4877      28-120.2548      29-119.4605      30-120.6699
      31-120.3349      32-119.5365      33 -88.7439      34 -88.7546      35 -88.8999
      36 -88.8680      37 -88.7937      38 -37.9282      39 -37.9109      40 -37.8735
```

| Site | Energy at the core (eV) | Below the element's mean (eV) | Madelung potential of the Bader charges (V) | Of the nominal charges (V) |
| --- | --- | --- | --- | --- |
| Lu1 | -37.928 | +0.02 | -24.16 | -31.99 |
| Lu2 | -37.911 | +0.01 | -23.21 | -30.82 |
| Lu3 | -37.873 | -0.03 | -23.97 | -31.69 |
| B1 | -30.187 | +0.16 | -34.54 | -44.39 |
| B2 | -30.093 | +0.07 | -34.61 | -44.51 |
| B3 | -30.137 | +0.11 | -34.88 | -45.02 |
| B4 | -29.645 | -0.38 | -34.62 | -44.34 |
| B5 | -29.731 | -0.30 | -35.27 | -45.38 |
| B6 | -29.987 | -0.04 | -35.22 | -45.24 |
| B7 | -30.090 | +0.06 | -34.15 | -43.78 |
| B8 | -30.341 | +0.31 | -33.85 | -43.28 |
| Sb1 | -88.744 | -0.07 | -21.13 | -29.73 |
| Sb2 | -88.755 | -0.06 | -20.79 | -29.58 |
| Sb3 | -88.900 | +0.09 | -20.19 | -29.00 |
| Sb4 | -88.868 | +0.06 | -20.22 | -29.06 |
| Sb5 | -88.794 | -0.02 | -20.71 | -29.45 |
| O1 | -119.684 | -0.48 | +20.96 | +26.88 |
| O2 | -120.392 | +0.23 | +21.82 | +28.63 |
| O3 | -120.443 | +0.28 | +19.17 | +25.72 |
| O4 | -119.712 | -0.45 | +21.86 | +28.02 |
| O5 | -120.729 | +0.56 | +20.19 | +26.96 |
| O6 | -120.683 | +0.52 | +19.81 | +26.10 |
| O7 | -119.314 | -0.85 | +21.00 | +26.70 |
| O8 | -119.524 | -0.64 | +21.66 | +27.58 |
| O9 | -120.592 | +0.43 | +20.07 | +26.12 |
| O10 | -120.455 | +0.29 | +21.01 | +27.64 |
| O11 | -120.631 | +0.46 | +20.34 | +27.40 |
| O12 | -120.241 | +0.07 | +20.36 | +26.80 |
| O13 | -119.569 | -0.60 | +21.40 | +26.62 |
| O14 | -120.612 | +0.45 | +19.56 | +26.11 |
| O15 | -119.817 | -0.35 | +22.13 | +28.21 |
| O16 | -119.641 | -0.53 | +21.02 | +27.11 |
| O17 | -120.707 | +0.54 | +20.68 | +26.99 |
| O18 | -120.498 | +0.33 | +21.21 | +28.36 |
| O19 | -120.488 | +0.32 | +21.11 | +27.82 |
| O20 | -120.255 | +0.09 | +20.18 | +26.32 |
| O21 | -119.460 | -0.71 | +21.01 | +26.50 |
| O22 | -120.670 | +0.50 | +20.98 | +27.43 |
| O23 | -120.335 | +0.17 | +19.92 | +25.94 |
| O24 | -119.537 | -0.63 | +20.70 | +26.11 |

The Madelung potentials are Ewald sums over point charges at the other nuclei. A higher one binds electrons more tightly, but it leaves out the atom's own charge and the shapes of its neighbours, so it need not follow small shifts. Their energy, E = ½ Σ qV, is -22.41 eV per atom with the Bader charges and -38.60 with the nominal ones.

## Thermal expansion and heat capacity of polymorph S26

The phonons here are calculated in the learned interatomic potential that was used for the structure search.

A harmonic crystal doesn't expand. A real one does because its frequencies change with strain, so that straining it can lower the phonons' free energy at the cost of some elastic energy. Two routes are taken. The first expands to first order about the static structure, which gives every direction. The second finds the least of the free energy over several volumes, which also gives the bulk modulus against temperature, but it keeps the static shape of the cell at each volume. Neither includes the change of frequency that the phonons' own amplitudes bring.

### Polymorph S26

The structure (P1, 40 atoms) was taken from DFT and relaxed again in the learned potential, since phonons need a structure at rest in the forces that are used. Its volume went from 11.877 to 11.886 Å³ per atom, a change of 0.1%, and the furthest that an atom moved within the cell was 0.100 Å. The conventional cell is then a = 8.127, b = 8.121 and c = 8.219 Å, with α = 72.4°, β = 71.6° and γ = 71.5°.

The force constants come from moving each of the 40 atoms of the primitive cell by ±0.02 Å along three axes, in a supercell of 3200 atoms whose shortest repeat is 36.9 Å. On a mesh of 8×8×8 wave vectors, which avoids Γ, the frequencies reach 44.03 THz and average 15.11 THz. The lowest is 0.20 THz, so none is imaginary.

The mesh's modes are spread as follows, per atom of the crystal. Each mode is divided among the elements by their shares of its kinetic energy.

| Frequency (THz) | All | B | O | Sb | Lu |
| --- | --- | --- | --- | --- | --- |
| 0.00 to 1.47 | 0.0355 | 0.0016 | 0.0090 | 0.0140 | 0.0110 |
| 1.47 to 2.94 | 0.2255 | 0.0079 | 0.0535 | 0.0964 | 0.0677 |
| 2.94 to 4.40 | 0.2867 | 0.0095 | 0.0881 | 0.0988 | 0.0903 |
| 4.40 to 5.87 | 0.3076 | 0.0168 | 0.1707 | 0.0881 | 0.0320 |
| 5.87 to 7.34 | 0.2660 | 0.0194 | 0.2039 | 0.0335 | 0.0092 |
| 7.34 to 8.81 | 0.2027 | 0.0142 | 0.1730 | 0.0114 | 0.0041 |
| 8.81 to 10.27 | 0.1457 | 0.0136 | 0.1218 | 0.0055 | 0.0047 |
| 10.27 to 11.74 | 0.1229 | 0.0154 | 0.0989 | 0.0049 | 0.0037 |
| 11.74 to 13.21 | 0.0822 | 0.0109 | 0.0649 | 0.0054 | 0.0010 |
| 13.21 to 14.68 | 0.0803 | 0.0089 | 0.0643 | 0.0067 | 0.0004 |
| 14.68 to 16.15 | 0.0447 | 0.0050 | 0.0352 | 0.0044 | 0.0001 |
| 16.15 to 17.61 | 0.1482 | 0.0137 | 0.1333 | 0.0011 | 0.0002 |
| 17.61 to 19.08 | 0.0518 | 0.0051 | 0.0464 | 0.0002 | 0.0000 |
| 19.08 to 20.55 | 0.0945 | 0.0228 | 0.0709 | 0.0007 | 0.0001 |
| 20.55 to 22.02 | 0.2305 | 0.1044 | 0.1238 | 0.0021 | 0.0002 |
| 22.02 to 23.48 | 0.0750 | 0.0363 | 0.0380 | 0.0006 | 0.0001 |
| 26.42 to 27.89 | 0.0491 | 0.0028 | 0.0463 | 0.0000 | 0.0001 |
| 27.89 to 29.36 | 0.1259 | 0.0021 | 0.1231 | 0.0005 | 0.0001 |
| 29.36 to 30.82 | 0.0250 | 0.0004 | 0.0244 | 0.0001 | 0.0000 |
| 33.76 to 35.23 | 0.0848 | 0.0615 | 0.0231 | 0.0001 | 0.0000 |
| 35.23 to 36.69 | 0.0289 | 0.0210 | 0.0079 | 0.0000 | 0.0000 |
| 36.69 to 38.16 | 0.0656 | 0.0478 | 0.0177 | 0.0001 | 0.0000 |
| 38.16 to 39.63 | 0.0207 | 0.0149 | 0.0058 | 0.0000 | 0.0000 |
| 39.63 to 41.10 | 0.0719 | 0.0523 | 0.0195 | 0.0000 | 0.0000 |
| 41.10 to 42.56 | 0.0908 | 0.0652 | 0.0256 | 0.0001 | 0.0000 |
| 42.56 to 44.03 | 0.0373 | 0.0265 | 0.0108 | 0.0000 | 0.0000 |

#### Heat capacity and entropy

With x = hν/kT, a mode adds k·x²eˣ/(eˣ − 1)² to the heat capacity, k[x/(eˣ − 1) − ln(1 − e⁻ˣ)] to the entropy, and hν/2 + kT ln(1 − e⁻ˣ) to the free energy. These are averaged over the mesh, and given per atom. The mean square frequency is 371.62 THz², which corresponds to a Debye temperature of (h/k)·√(5⟨ν²⟩/3) = 1194 K.

| T (K) | Free energy (meV) | Energy (meV) | Entropy (k) | Cv (k) | Cv (J/(g K)) |
| --- | --- | --- | --- | --- | --- |
| 0 | 93.72 | 93.72 | 0.0000 | 0.0000 | 0.0000 |
| 30 | 93.68 | 93.83 | 0.0584 | 0.1490 | 0.0309 |
| 40 | 93.61 | 94.01 | 0.1164 | 0.2615 | 0.0542 |
| 50 | 93.48 | 94.29 | 0.1875 | 0.3810 | 0.0790 |
| 75 | 92.86 | 95.42 | 0.3973 | 0.6669 | 0.1383 |
| 100 | 91.76 | 97.13 | 0.6233 | 0.9085 | 0.1884 |
| 125 | 90.17 | 99.31 | 0.8482 | 1.1083 | 0.2298 |
| 150 | 88.11 | 101.88 | 1.0656 | 1.2775 | 0.2648 |
| 200 | 82.63 | 108.01 | 1.4727 | 1.5546 | 0.3223 |
| 250 | 75.47 | 115.20 | 1.8442 | 1.7759 | 0.3682 |
| 300 | 66.78 | 123.25 | 2.1845 | 1.9571 | 0.4058 |
| 350 | 56.68 | 132.02 | 2.4979 | 2.1070 | 0.4368 |
| 400 | 45.29 | 141.37 | 2.7876 | 2.2316 | 0.4627 |
| 450 | 32.69 | 151.22 | 3.0566 | 2.3352 | 0.4841 |
| 500 | 18.97 | 161.47 | 3.3073 | 2.4218 | 0.5021 |
| 600 | −11.52 | 182.95 | 3.7613 | 2.5551 | 0.5297 |
| 700 | −45.70 | 205.40 | 4.1627 | 2.6500 | 0.5494 |
| 800 | −83.14 | 228.55 | 4.5213 | 2.7191 | 0.5637 |
| 900 | −123.52 | 252.21 | 4.8447 | 2.7704 | 0.5744 |
| 1000 | −166.56 | 276.26 | 5.1386 | 2.8093 | 0.5824 |

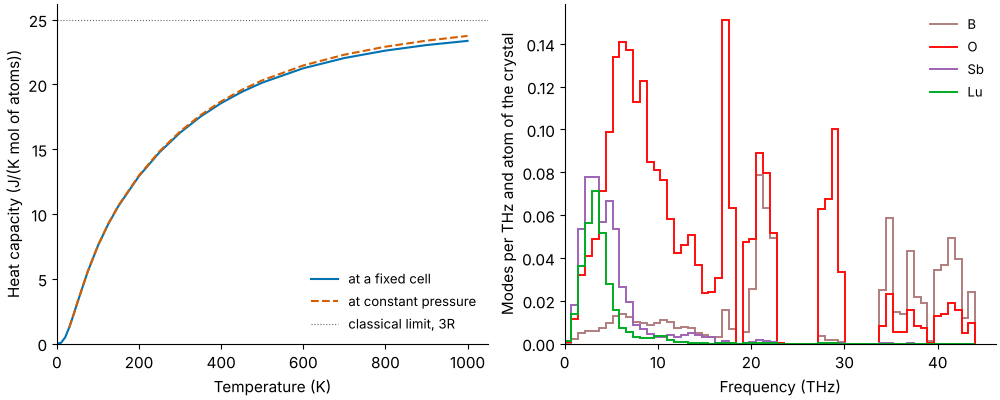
The lattice's heat capacity in S26 (left), and the density of the phonons from which it comes, divided among the elements by their shares of each mode's kinetic energy (right).

#### Stiffness

The cell was strained by ±0.6% in each of the six Voigt directions, with shears as engineering strains, and its atoms were relaxed each time. x, y and z are the Cartesian axes in which the conventional cell's unit vectors are a = (−0.318, −0.948, 0.000), b = (−1.000, 0.000, 0.000), c = (−0.302, −0.232, −0.924). Stresses are in GPa, and positive in tension.

| Strain | xx | yy | zz | yz | xz | xy | Energy (meV/atom) | Largest shift (Å) |
| --- | --- | --- | --- | --- | --- | --- | --- | --- |
| +xx | 0.690 | 0.153 | 0.394 | −0.100 | 0.041 | −0.064 | 0.162 | 0.022 |
| −xx | −0.720 | −0.161 | −0.415 | 0.107 | −0.049 | 0.064 | 0.161 | 0.021 |
| +yy | 0.162 | 0.441 | 0.321 | 0.047 | −0.025 | −0.102 | 0.104 | 0.029 |
| −yy | −0.169 | −0.487 | −0.340 | −0.059 | 0.027 | 0.101 | 0.107 | 0.027 |
| +zz | 0.399 | 0.324 | 0.806 | −0.019 | −0.063 | −0.049 | 0.180 | 0.017 |
| −zz | −0.411 | −0.336 | −0.815 | 0.020 | 0.061 | 0.048 | 0.180 | 0.019 |
| +yz | −0.109 | 0.048 | −0.021 | 0.390 | −0.105 | −0.042 | 0.092 | 0.015 |
| −yz | 0.107 | −0.057 | 0.018 | −0.392 | 0.106 | 0.043 | 0.092 | 0.015 |
| +xz | 0.045 | −0.027 | −0.061 | −0.104 | 0.362 | −0.122 | 0.085 | 0.018 |
| −xz | −0.049 | 0.026 | 0.062 | 0.105 | −0.359 | 0.123 | 0.080 | 0.019 |
| +xy | −0.069 | −0.105 | −0.051 | −0.042 | −0.122 | 0.270 | 0.065 | 0.010 |
| −xy | 0.064 | 0.100 | 0.049 | 0.043 | 0.124 | −0.274 | 0.065 | 0.010 |

Each column of the stiffness is the difference between two such stresses over 0.012. So C₁₁ = (0.690 − (−0.720))/0.012 = 117.5 GPa. Making the matrix symmetric and giving it the relaxed structure's symmetry changes no entry by more than 0.7 GPa.

| C (GPa) | xx | yy | zz | yz | xz | xy |
| --- | --- | --- | --- | --- | --- | --- |
| xx | 117.5 | 26.9 | 67.5 | −17.6 | 7.7 | −10.9 |
| yy | 26.9 | 77.3 | 55.1 | 8.8 | −4.4 | −17.0 |
| zz | 67.5 | 55.1 | 135.0 | −3.2 | −10.3 | −8.2 |
| yz | −17.6 | 8.8 | −3.2 | 65.2 | −17.5 | −7.1 |
| xz | 7.7 | −4.4 | −10.3 | −17.5 | 60.1 | −20.5 |
| xy | −10.9 | −17.0 | −8.2 | −7.1 | −20.5 | 45.3 |

Its least eigenvalue is 21.7 GPa, so it resists every strain. Its inverse is the compliance S, and one over the sum of S's upper left nine entries is the static bulk modulus under even pressure, 52.9 GPa.

#### Grüneisen parameters

The force constants were calculated again in each of the twelve strained cells. A mode with eigenvector e and angular frequency ω then has γᵢ = −⟨e|∂D/∂εᵢ|e⟩/(2ω²) = −∂ln ω/∂εᵢ, where D is the dynamical matrix, and its volume parameter is the mean of γ along x, y and z. The optical modes at Γ are these. Modes within 0.005 THz share their mean. No separate long-range electric term is added to the phonons, so the splitting of longitudinal from transverse optical modes is missing at Γ and rough near it.

| Mode | THz | Mostly | γ xx | γ yy | γ zz | γ volume |
| --- | --- | --- | --- | --- | --- | --- |
| 4 | 1.87 | Sb 36% | 0.15 | 0.95 | −1.32 | −0.08 |
| 5 | 2.09 | Sb 54% | −1.39 | 1.64 | −0.14 | 0.04 |
| 6 | 2.33 | Sb 49% | 0.40 | 2.40 | −0.42 | 0.79 |
| 7 | 2.38 | Sb 49% | 0.26 | 0.53 | −0.61 | 0.06 |
| 8 | 2.61 | Sb 43% | −0.43 | −0.82 | −0.09 | −0.44 |
| 9 | 2.70 | Sb 49% | 0.14 | 0.99 | −0.59 | 0.18 |
| 10 | 2.83 | Lu 43% | −0.22 | −0.31 | 0.75 | 0.07 |
| 11 | 2.94 | Lu 36% | 0.42 | 1.36 | 0.39 | 0.72 |
| 12 | 3.14 | O 34% | 0.48 | 1.59 | 0.80 | 0.96 |
| 13 | 3.25 | Sb 40% | 0.51 | 0.93 | 1.19 | 0.88 |
| 14 | 3.33 | Sb 47% | 0.56 | 0.67 | 1.11 | 0.78 |
| 15 | 3.46 | Sb 40% | 0.82 | 0.92 | 0.51 | 0.75 |
| 16 | 3.55 | Sb 47% | 1.61 | 1.16 | 1.44 | 1.40 |
| 17 | 3.64 | Lu 40% | 0.96 | 1.01 | 0.51 | 0.83 |
| 18 | 3.81 | Sb 40% | 1.12 | 1.36 | 1.10 | 1.19 |
| 19 | 3.87 | Lu 35% | 0.36 | 1.46 | 0.74 | 0.86 |
| 20 | 4.00 | O 50% | −0.06 | 0.31 | 0.55 | 0.27 |
| 21 | 4.19 | O 45% | 1.40 | 1.04 | 0.06 | 0.83 |
| 22 | 4.37 | Sb 51% | 0.49 | 1.21 | 0.93 | 0.88 |
| 23 | 4.46 | O 55% | 0.41 | 1.19 | −0.85 | 0.25 |
| 24 | 4.67 | O 50% | 0.03 | 1.21 | −0.04 | 0.40 |
| 25 | 4.75 | O 53% | 0.36 | 0.36 | 0.41 | 0.37 |
| 26 | 4.88 | O 60% | 1.07 | 1.29 | 1.01 | 1.12 |
| 27 | 4.96 | O 50% | 0.88 | 0.94 | 0.46 | 0.76 |
| 28 | 5.00 | O 64% | 0.36 | 0.72 | 1.08 | 0.72 |
| 29 | 5.09 | O 49% | 1.46 | 1.26 | 1.48 | 1.40 |
| 30 | 5.32 | O 62% | 0.87 | 0.48 | 0.32 | 0.56 |
| 31 | 5.49 | O 67% | 0.65 | 1.62 | 0.65 | 0.97 |
| 32 | 5.64 | O 60% | 0.57 | 1.05 | 0.69 | 0.77 |
| 33 | 5.72 | O 62% | 0.53 | 1.10 | 0.46 | 0.70 |
| 34 | 5.81 | O 70% | 0.49 | 0.27 | 0.49 | 0.42 |
| 35 | 5.86 | O 71% | 1.20 | 0.35 | 0.26 | 0.60 |
| 36 | 5.96 | O 62% | 0.52 | 0.88 | 0.79 | 0.73 |
| 37 | 6.11 | O 80% | 0.66 | 0.81 | 0.91 | 0.79 |
| 38 | 6.20 | O 75% | 1.01 | 0.44 | 0.80 | 0.75 |
| 39 | 6.40 | O 83% | 0.59 | 0.81 | 0.40 | 0.60 |
| 40 | 6.63 | O 62% | 1.83 | 0.31 | 0.93 | 1.02 |
| 41 | 6.68 | O 84% | 0.71 | 0.60 | 0.38 | 0.56 |
| 42 | 6.71 | O 72% | 0.44 | 0.93 | 0.91 | 0.76 |
| 43 | 7.06 | O 79% | 0.72 | 0.46 | 0.48 | 0.55 |
| 44 | 7.08 | O 80% | 0.59 | 0.21 | 0.29 | 0.36 |
| 45 | 7.25 | O 76% | 0.72 | 0.38 | 0.66 | 0.59 |
| 46 | 7.36 | O 83% | 0.46 | 1.00 | 0.93 | 0.80 |
| 47 | 7.50 | O 86% | 1.42 | 0.66 | 0.23 | 0.77 |
| 48 | 7.75 | O 87% | 0.90 | 0.30 | 0.97 | 0.72 |
| 49 | 7.91 | O 85% | 0.93 | 0.86 | 0.92 | 0.90 |
| 50 | 8.14 | O 84% | 0.58 | 1.04 | 0.68 | 0.77 |
| 51 | 8.44 | O 81% | 1.01 | 0.59 | 0.81 | 0.81 |
| 52 | 8.54 | O 89% | 0.49 | 0.04 | 0.56 | 0.36 |
| 53 | 8.68 | O 89% | 1.18 | 0.09 | 0.54 | 0.60 |
| 54 | 8.87 | O 88% | 1.08 | 0.83 | 0.71 | 0.87 |
| 55 | 9.14 | O 78% | 0.63 | −0.18 | 1.06 | 0.51 |
| 56 | 9.29 | O 86% | 0.60 | 0.15 | 0.79 | 0.51 |
| 57 | 9.72 | O 83% | 1.42 | 1.11 | 1.08 | 1.21 |
| 58 | 9.98 | O 85% | 0.62 | −0.11 | 0.92 | 0.47 |
| 59 | 10.05 | O 82% | 1.37 | 0.86 | 1.40 | 1.21 |
| 60 | 10.29 | O 79% | 0.67 | 0.26 | 0.96 | 0.63 |
| 61 | 10.37 | O 84% | 1.33 | 0.59 | 0.72 | 0.88 |
| 62 | 10.87 | O 86% | 0.74 | 0.12 | 0.90 | 0.59 |
| 63 | 11.22 | O 77% | 0.33 | −0.21 | 0.84 | 0.32 |
| 64 | 11.35 | O 80% | 0.05 | −0.32 | 1.03 | 0.26 |
| 65 | 11.57 | O 82% | 0.33 | 0.28 | 0.71 | 0.44 |
| 66 | 12.49 | O 80% | 0.17 | 0.31 | 0.34 | 0.27 |
| 67 | 12.81 | O 79% | 0.06 | −0.02 | 0.58 | 0.21 |
| 68 | 13.19 | O 83% | −0.06 | 0.17 | 0.76 | 0.29 |
| 69 | 13.85 | O 80% | 0.35 | −0.01 | 0.30 | 0.21 |
| 70 | 14.21 | O 81% | 0.18 | −0.46 | 0.39 | 0.03 |
| 71 | 14.62 | O 79% | 0.07 | −0.25 | 0.49 | 0.10 |
| 72 | 15.60 | O 79% | 0.32 | −0.65 | 0.18 | −0.05 |
| 73 | 16.65 | O 90% | 0.08 | −0.23 | 0.00 | −0.05 |
| 74 | 17.01 | O 91% | −0.08 | 0.02 | 0.06 | 0.00 |
| 75 | 17.06 | O 93% | 0.15 | 0.24 | 0.25 | 0.21 |
| 76 | 17.32 | O 91% | 0.19 | 0.01 | 0.29 | 0.16 |
| 77 | 17.49 | O 89% | 0.11 | 0.01 | 0.09 | 0.07 |
| 78 | 17.51 | O 87% | 0.06 | −0.03 | 0.09 | 0.04 |
| 79 | 17.79 | O 89% | −0.02 | −0.04 | 0.19 | 0.05 |
| 80 | 18.19 | O 88% | 0.17 | 0.11 | 0.36 | 0.21 |
| 81 | 19.50 | O 87% | −0.02 | −0.18 | 0.39 | 0.06 |
| 82 | 19.72 | O 91% | −0.18 | −0.29 | 0.30 | −0.06 |
| 83 | 20.28 | O 56% | −0.09 | 0.04 | 0.34 | 0.09 |
| 84 | 20.50 | O 68% | 0.22 | −0.07 | 0.24 | 0.13 |
| 85 | 20.59 | B 66% | 0.05 | −0.06 | 0.06 | 0.02 |
| 86 | 20.86 | O 51% | 0.08 | 0.15 | 0.24 | 0.15 |
| 87 | 20.97 | O 60% | 0.15 | 0.13 | 0.31 | 0.20 |
| 88 | 21.08 | O 61% | 0.16 | 0.03 | 0.25 | 0.14 |
| 89 | 21.23 | B 61% | 0.07 | 0.05 | 0.02 | 0.05 |
| 90 | 21.32 | O 51% | 0.15 | −0.16 | 0.07 | 0.02 |
| 91 | 21.44 | O 64% | −0.01 | 0.15 | 0.44 | 0.19 |
| 92 | 21.63 | O 68% | 0.14 | 0.12 | 0.35 | 0.21 |
| 93 | 21.78 | B 52% | 0.01 | 0.14 | 0.18 | 0.11 |
| 94 | 22.11 | O 52% | 0.13 | 0.13 | 0.29 | 0.18 |
| 95 | 22.26 | O 67% | 0.21 | −0.02 | 0.35 | 0.18 |
| 96 | 22.36 | B 66% | 0.18 | 0.16 | 0.33 | 0.23 |
| 97 | 27.18 | O 91% | 0.53 | 0.47 | 0.64 | 0.55 |
| 98 | 27.84 | O 97% | 0.22 | 0.25 | 0.46 | 0.31 |
| 99 | 28.14 | O 98% | 0.12 | 0.30 | 0.36 | 0.26 |
| 100 | 28.24 | O 97% | 0.22 | 0.31 | 0.52 | 0.35 |
| 101 | 29.09 | O 98% | 0.31 | −0.02 | 0.25 | 0.18 |
| 102 | 29.10 | O 98% | 0.31 | −0.06 | 0.48 | 0.24 |
| 103 | 29.27 | O 98% | 0.22 | −0.06 | 0.25 | 0.14 |
| 104 | 29.52 | O 98% | 0.17 | 0.19 | 0.30 | 0.22 |
| 105 | 33.84 | B 75% | 0.53 | 0.43 | 0.83 | 0.60 |
| 106 | 34.50 | B 72% | 0.55 | 0.35 | 0.73 | 0.54 |
| 107 | 34.71 | B 74% | 0.42 | 0.36 | 0.65 | 0.48 |
| 108 | 34.91 | B 70% | 0.46 | 0.34 | 0.61 | 0.47 |
| 109 | 36.49 | B 73% | 0.38 | 0.18 | 0.45 | 0.34 |
| 110 | 36.92 | B 73% | 0.42 | 0.21 | 0.48 | 0.37 |
| 111 | 37.28 | B 73% | 0.27 | 0.10 | 0.68 | 0.35 |
| 112 | 38.39 | B 72% | 0.27 | 0.25 | 0.45 | 0.32 |
| 113 | 39.79 | B 72% | 0.26 | −0.01 | 0.07 | 0.11 |
| 114 | 40.18 | B 74% | 0.04 | −0.01 | 0.27 | 0.10 |
| 115 | 40.87 | B 73% | −0.08 | −0.08 | 0.06 | −0.03 |
| 116 | 41.33 | B 73% | −0.17 | −0.09 | 0.12 | −0.05 |
| 117 | 41.41 | B 72% | −0.01 | −0.04 | 0.10 | 0.02 |
| 118 | 41.87 | B 72% | 0.19 | 0.07 | 0.16 | 0.14 |
| 119 | 42.48 | B 72% | 0.12 | 0.04 | 0.20 | 0.12 |
| 120 | 43.68 | B 71% | 0.17 | 0.08 | 0.04 | 0.10 |

Over the whole mesh, with the branches numbered by frequency at each wave vector:

| Branch | Range (THz) | Mean γ | Its standard deviation | Heat capacity at 300 K (k) | Mostly |
| --- | --- | --- | --- | --- | --- |
| 1 | 0.20 to 1.59 | 1.85 | 1.30 | 0.997 | Sb 40% |
| 2 | 0.30 to 1.78 | 1.52 | 0.86 | 0.995 | Sb 40% |
| 3 | 0.45 to 1.98 | 1.16 | 0.80 | 0.994 | Sb 41% |
| 4 | 1.67 to 2.12 | 0.88 | 0.48 | 0.992 | Sb 43% |
| 5 | 1.79 to 2.24 | 0.99 | 0.46 | 0.991 | Sb 43% |
| 6 | 2.12 to 2.40 | 1.05 | 0.36 | 0.989 | Sb 44% |
| 7 | 2.27 to 2.54 | 0.97 | 0.34 | 0.988 | Sb 46% |
| 8 | 2.39 to 2.69 | 0.81 | 0.38 | 0.986 | Sb 44% |
| 9 | 2.56 to 2.82 | 0.89 | 0.36 | 0.985 | Sb 43% |
| 10 | 2.74 to 2.91 | 0.81 | 0.34 | 0.983 | Sb 40% |
| 11 | 2.85 to 3.03 | 0.84 | 0.23 | 0.982 | Sb 41% |
| 12 | 2.94 to 3.17 | 0.85 | 0.22 | 0.980 | Sb 42% |
| 13 | 3.07 to 3.31 | 0.83 | 0.25 | 0.979 | Sb 40% |
| 14 | 3.16 to 3.42 | 0.98 | 0.19 | 0.977 | Sb 38% |
| 15 | 3.30 to 3.53 | 1.03 | 0.20 | 0.975 | Lu 39% |
| 16 | 3.44 to 3.65 | 1.00 | 0.16 | 0.974 | Sb 37% |
| 17 | 3.57 to 3.78 | 0.89 | 0.19 | 0.972 | Lu 33% |
| 18 | 3.69 to 3.91 | 0.94 | 0.29 | 0.970 | Lu 33% |
| 19 | 3.82 to 4.10 | 0.85 | 0.24 | 0.967 | O 35% |
| 20 | 3.92 to 4.20 | 0.74 | 0.23 | 0.965 | O 39% |
| 21 | 4.12 to 4.34 | 0.73 | 0.19 | 0.963 | O 45% |
| 22 | 4.23 to 4.48 | 0.77 | 0.20 | 0.961 | O 43% |
| 23 | 4.36 to 4.59 | 0.83 | 0.25 | 0.958 | O 46% |
| 24 | 4.47 to 4.75 | 0.83 | 0.18 | 0.956 | O 44% |
| 25 | 4.62 to 4.82 | 0.82 | 0.17 | 0.954 | O 46% |
| 26 | 4.71 to 4.94 | 0.74 | 0.18 | 0.952 | O 50% |
| 27 | 4.85 to 5.07 | 0.66 | 0.18 | 0.949 | O 50% |
| 28 | 5.01 to 5.21 | 0.61 | 0.19 | 0.946 | O 56% |
| 29 | 5.10 to 5.35 | 0.68 | 0.19 | 0.944 | O 54% |
| 30 | 5.19 to 5.44 | 0.66 | 0.17 | 0.941 | O 55% |
| 31 | 5.36 to 5.58 | 0.72 | 0.16 | 0.939 | O 58% |
| 32 | 5.49 to 5.70 | 0.71 | 0.15 | 0.936 | O 65% |
| 33 | 5.54 to 5.76 | 0.75 | 0.21 | 0.934 | O 68% |
| 34 | 5.68 to 5.92 | 0.72 | 0.19 | 0.932 | O 70% |
| 35 | 5.82 to 6.06 | 0.71 | 0.16 | 0.929 | O 72% |
| 36 | 5.87 to 6.16 | 0.72 | 0.18 | 0.926 | O 74% |
| 37 | 6.08 to 6.27 | 0.76 | 0.15 | 0.923 | O 74% |
| 38 | 6.18 to 6.45 | 0.72 | 0.15 | 0.919 | O 75% |
| 39 | 6.28 to 6.59 | 0.79 | 0.15 | 0.916 | O 77% |
| 40 | 6.43 to 6.70 | 0.80 | 0.15 | 0.913 | O 76% |
| 41 | 6.51 to 6.88 | 0.69 | 0.15 | 0.909 | O 77% |
| 42 | 6.71 to 7.00 | 0.66 | 0.19 | 0.906 | O 78% |
| 43 | 6.80 to 7.14 | 0.65 | 0.19 | 0.902 | O 79% |
| 44 | 6.98 to 7.27 | 0.63 | 0.14 | 0.898 | O 80% |
| 45 | 7.18 to 7.44 | 0.71 | 0.17 | 0.894 | O 80% |
| 46 | 7.32 to 7.62 | 0.68 | 0.13 | 0.889 | O 83% |
| 47 | 7.51 to 7.78 | 0.68 | 0.10 | 0.884 | O 83% |
| 48 | 7.70 to 7.94 | 0.80 | 0.12 | 0.880 | O 85% |
| 49 | 7.83 to 8.17 | 0.88 | 0.11 | 0.874 | O 85% |
| 50 | 8.08 to 8.31 | 0.82 | 0.14 | 0.869 | O 84% |
| 51 | 8.28 to 8.53 | 0.78 | 0.14 | 0.862 | O 87% |
| 52 | 8.45 to 8.69 | 0.65 | 0.15 | 0.857 | O 88% |
| 53 | 8.62 to 8.90 | 0.58 | 0.13 | 0.852 | O 88% |
| 54 | 8.75 to 9.03 | 0.63 | 0.13 | 0.847 | O 86% |
| 55 | 9.06 to 9.40 | 0.61 | 0.27 | 0.836 | O 83% |
| 56 | 9.22 to 9.62 | 0.64 | 0.18 | 0.831 | O 83% |
| 57 | 9.55 to 9.86 | 0.79 | 0.20 | 0.821 | O 84% |
| 58 | 9.79 to 10.19 | 0.88 | 0.17 | 0.813 | O 83% |
| 59 | 10.00 to 10.45 | 0.93 | 0.25 | 0.805 | O 82% |
| 60 | 10.26 to 10.57 | 0.79 | 0.19 | 0.797 | O 82% |
| 61 | 10.38 to 10.92 | 0.66 | 0.19 | 0.788 | O 82% |
| 62 | 10.64 to 11.20 | 0.53 | 0.20 | 0.778 | O 80% |
| 63 | 11.11 to 11.58 | 0.55 | 0.14 | 0.766 | O 79% |
| 64 | 11.33 to 12.06 | 0.32 | 0.14 | 0.754 | O 78% |
| 65 | 11.64 to 12.29 | 0.10 | 0.16 | 0.740 | O 79% |
| 66 | 12.30 to 12.76 | 0.27 | 0.08 | 0.724 | O 80% |
| 67 | 12.64 to 13.10 | 0.28 | 0.12 | 0.709 | O 78% |
| 68 | 13.21 to 13.71 | 0.30 | 0.06 | 0.691 | O 80% |
| 69 | 13.45 to 14.02 | 0.21 | 0.07 | 0.675 | O 80% |
| 70 | 14.15 to 14.63 | 0.13 | 0.08 | 0.656 | O 80% |
| 71 | 14.45 to 15.05 | 0.03 | 0.06 | 0.640 | O 77% |
| 72 | 15.29 to 15.90 | −0.02 | 0.02 | 0.610 | O 80% |
| 73 | 16.62 to 16.74 | −0.04 | 0.00 | 0.570 | O 90% |
| 74 | 16.97 to 17.18 | 0.01 | 0.05 | 0.555 | O 90% |
| 75 | 17.07 to 17.30 | 0.13 | 0.04 | 0.551 | O 91% |
| 76 | 17.27 to 17.44 | 0.13 | 0.05 | 0.546 | O 90% |
| 77 | 17.37 to 17.53 | 0.09 | 0.04 | 0.543 | O 89% |
| 78 | 17.41 to 17.66 | 0.13 | 0.06 | 0.539 | O 90% |
| 79 | 17.68 to 17.82 | 0.09 | 0.03 | 0.531 | O 90% |
| 80 | 17.79 to 18.22 | 0.22 | 0.03 | 0.521 | O 89% |
| 81 | 19.45 to 19.72 | 0.00 | 0.03 | 0.469 | O 89% |
| 82 | 19.63 to 19.93 | −0.04 | 0.03 | 0.460 | O 88% |
| 83 | 20.23 to 20.42 | 0.08 | 0.01 | 0.443 | O 55% |
| 84 | 20.38 to 20.60 | 0.11 | 0.03 | 0.437 | O 64% |
| 85 | 20.58 to 20.73 | 0.07 | 0.04 | 0.433 | B 53% |
| 86 | 20.67 to 20.95 | 0.15 | 0.06 | 0.427 | O 54% |
| 87 | 20.89 to 21.08 | 0.14 | 0.06 | 0.421 | O 56% |
| 88 | 21.05 to 21.20 | 0.12 | 0.04 | 0.417 | O 52% |
| 89 | 21.15 to 21.33 | 0.14 | 0.06 | 0.413 | O 56% |
| 90 | 21.25 to 21.51 | 0.13 | 0.05 | 0.409 | O 53% |
| 91 | 21.43 to 21.66 | 0.11 | 0.04 | 0.404 | O 54% |
| 92 | 21.61 to 21.76 | 0.13 | 0.05 | 0.399 | O 54% |
| 93 | 21.77 to 21.98 | 0.18 | 0.05 | 0.394 | O 58% |
| 94 | 22.08 to 22.28 | 0.18 | 0.01 | 0.384 | O 63% |
| 95 | 22.26 to 22.48 | 0.20 | 0.02 | 0.379 | B 55% |
| 96 | 22.35 to 22.78 | 0.22 | 0.02 | 0.375 | B 54% |
| 97 | 27.17 to 27.22 | 0.54 | 0.01 | 0.251 | O 92% |
| 98 | 27.81 to 27.89 | 0.31 | 0.01 | 0.236 | O 97% |
| 99 | 28.11 to 28.18 | 0.29 | 0.02 | 0.230 | O 98% |
| 100 | 28.18 to 28.28 | 0.34 | 0.02 | 0.228 | O 97% |
| 101 | 29.08 to 29.13 | 0.22 | 0.02 | 0.210 | O 98% |
| 102 | 29.10 to 29.16 | 0.19 | 0.03 | 0.209 | O 98% |
| 103 | 29.27 to 29.33 | 0.14 | 0.01 | 0.206 | O 98% |
| 104 | 29.40 to 29.52 | 0.22 | 0.01 | 0.203 | O 98% |
| 105 | 33.83 to 34.52 | 0.58 | 0.03 | 0.129 | B 75% |
| 106 | 34.53 to 34.88 | 0.51 | 0.04 | 0.120 | B 71% |
| 107 | 34.72 to 35.20 | 0.46 | 0.04 | 0.117 | B 73% |
| 108 | 34.94 to 36.10 | 0.47 | 0.04 | 0.113 | B 72% |
| 109 | 36.36 to 36.93 | 0.36 | 0.02 | 0.098 | B 73% |
| 110 | 36.87 to 37.43 | 0.35 | 0.03 | 0.094 | B 73% |
| 111 | 37.26 to 37.82 | 0.34 | 0.03 | 0.090 | B 73% |
| 112 | 37.98 to 39.12 | 0.33 | 0.04 | 0.082 | B 72% |
| 113 | 39.81 to 40.10 | 0.11 | 0.02 | 0.069 | B 72% |
| 114 | 40.19 to 40.73 | 0.07 | 0.09 | 0.065 | B 73% |
| 115 | 40.64 to 41.25 | 0.00 | 0.07 | 0.062 | B 73% |
| 116 | 41.13 to 41.57 | 0.00 | 0.05 | 0.059 | B 72% |
| 117 | 41.44 to 41.93 | 0.06 | 0.08 | 0.056 | B 72% |
| 118 | 41.86 to 42.38 | 0.06 | 0.06 | 0.054 | B 71% |
| 119 | 42.39 to 43.09 | 0.08 | 0.05 | 0.051 | B 71% |
| 120 | 43.36 to 44.03 | 0.11 | 0.01 | 0.046 | B 71% |

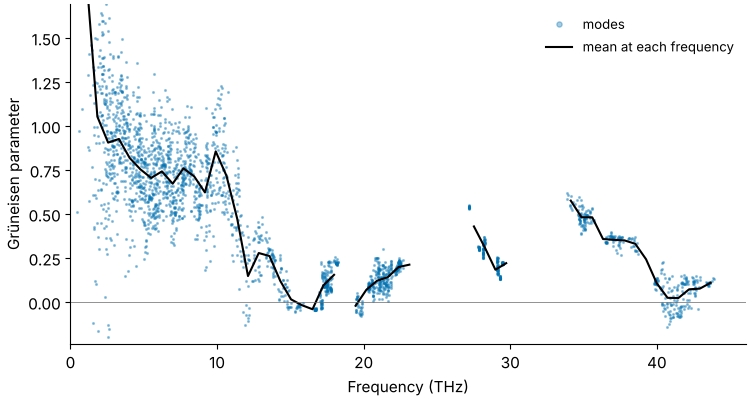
The volume Grüneisen parameters of 2,500 modes of S26 picked at random from the mesh, of which 19 lie outside the plot. A positive one softens as the crystal swells. Modes with a negative one hold 3.8% of the heat capacity at 300 K.

#### Expansion to first order

Warming at a fixed cell builds up a thermal pressure, positive in compression, whose slope with temperature is Σ c·γᵢ/V over the modes, where c is a mode's heat capacity. Letting the cell yield turns that into α = S·Σ c·γ/V. At 300 K, Cv = 1.9571 k per atom and V = 11.886 Å³ per atom, so Cv/V = 2.2733 MPa/K.

| Direction | γ, weighted by heat capacity | Thermal pressure's slope (MPa/K) | α (10⁻⁶/K) |
| --- | --- | --- | --- |
| xx | 0.648 | 1.474 | 10.68 |
| yy | 0.716 | 1.627 | 21.68 |
| zz | 0.568 | 1.292 | −4.36 |
| yz | −0.009 | −0.021 | −0.29 |
| xz | −0.072 | −0.164 | −1.35 |
| xy | −0.067 | −0.152 | 5.88 |

The first three add up to a volume coefficient of 28.0×10⁻⁶/K, and the shears are engineering strains. The tensor's principal values are −4.4, 10.0, 22.4×10⁻⁶/K. Zero-point motion alone swells the static cell by 0.43% in volume. The heat capacity at constant pressure adds T·V·α·C·α, which is 0.0115 k per atom at 300 K.

| T (K) | γ = αBV/Cv | α along a (10⁻⁶/K) | along b | along c | α volume | Volume over the static one (%) | Cp (J/(K mol of atoms)) |
| --- | --- | --- | --- | --- | --- | --- | --- |
| 30 | 1.630 | 6.51 | 1.86 | −1.16 | 5.33 | 0.435 | 1.239 |
| 40 | 1.410 | 9.46 | 2.79 | −1.72 | 8.09 | 0.442 | 2.176 |
| 50 | 1.277 | 12.04 | 3.68 | −2.16 | 10.68 | 0.451 | 3.171 |
| 75 | 1.097 | 16.84 | 5.69 | −2.76 | 16.05 | 0.485 | 5.554 |
| 100 | 0.994 | 19.68 | 7.24 | −2.89 | 19.83 | 0.530 | 7.571 |
| 125 | 0.920 | 21.23 | 8.33 | −2.80 | 22.37 | 0.583 | 9.242 |
| 150 | 0.859 | 22.03 | 9.08 | −2.64 | 24.09 | 0.642 | 10.658 |
| 200 | 0.766 | 22.56 | 9.96 | −2.26 | 26.14 | 0.768 | 12.982 |
| 250 | 0.700 | 22.53 | 10.41 | −1.91 | 27.27 | 0.901 | 14.842 |
| 300 | 0.652 | 22.34 | 10.68 | −1.61 | 28.00 | 1.040 | 16.368 |
| 350 | 0.616 | 22.13 | 10.84 | −1.36 | 28.51 | 1.181 | 17.635 |
| 400 | 0.590 | 21.92 | 10.96 | −1.16 | 28.89 | 1.325 | 18.690 |
| 450 | 0.569 | 21.73 | 11.04 | −1.00 | 29.19 | 1.470 | 19.573 |
| 500 | 0.553 | 21.57 | 11.11 | −0.86 | 29.42 | 1.616 | 20.313 |
| 600 | 0.531 | 21.30 | 11.19 | −0.67 | 29.76 | 1.912 | 21.462 |
| 700 | 0.516 | 21.10 | 11.25 | −0.54 | 29.99 | 2.211 | 22.293 |
| 800 | 0.505 | 20.96 | 11.29 | −0.45 | 30.15 | 2.512 | 22.908 |
| 900 | 0.498 | 20.85 | 11.31 | −0.38 | 30.26 | 2.814 | 23.376 |
| 1000 | 0.492 | 20.76 | 11.33 | −0.33 | 30.35 | 3.117 | 23.740 |

Under 30 K the mesh is too coarse for the few modes that count.

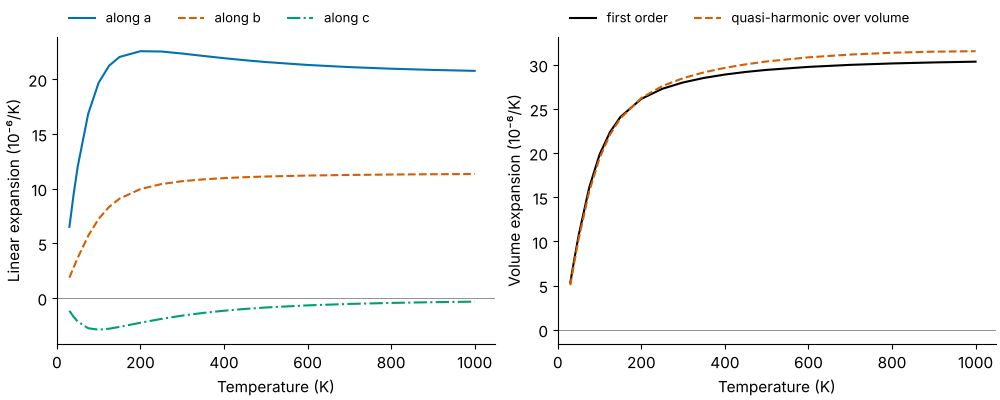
The coefficients of thermal expansion of S26, along the conventional cell's axes to first order (left) and of its volume (right). The quasi-harmonic curve ends where its least free energy leaves the volumes in the fit, or at 1,000 K.

#### The quasi-harmonic approximation over volume

At each of these volumes the cell's shape and the atoms were relaxed in the static potential, and the phonons were calculated again. Energies are in meV per atom, the static one being measured from the static minimum.

| Change (%) | Volume (Å³/atom) | Static energy | Static pressure (GPa) | Lowest mode (THz) | Mean (THz) | Phonons' free energy at 0 K | 300 K | 600 K | 900 K | In the fit |
| --- | --- | --- | --- | --- | --- | --- | --- | --- | --- | --- |
| −3.5 | 11.470 | 2.90 | 2.442 | 0.20 | 15.245 | 94.57 | 68.51 | −8.47 | −119.07 | yes |
| −2.0 | 11.648 | 0.87 | 1.248 | 0.21 | 15.179 | 94.17 | 67.78 | −9.71 | −120.87 | yes |
| −1.0 | 11.767 | 0.21 | 0.567 | 0.19 | 15.133 | 93.88 | 67.13 | −10.89 | −122.59 | yes |
| 0.0 | 11.886 | 0.00 | 0.000 | 0.20 | 15.108 | 93.72 | 66.78 | −11.53 | −123.52 | yes |
| 1.0 | 12.005 | 0.19 | −0.484 | 0.16 | 15.080 | 93.55 | 66.31 | −12.40 | −124.81 | yes |
| 2.0 | 12.124 | 0.71 | −0.919 | 0.16 | 15.064 | 93.45 | 66.09 | −12.82 | −125.43 | yes |
| 3.5 | 12.302 | 2.06 | −1.514 | 0.15 | 15.029 | 93.23 | 65.47 | −13.97 | −127.14 | yes |
| 5.0 | 12.480 | 3.99 | −1.957 | 0.12 | 15.007 | 93.09 | 64.98 | −14.94 | −128.59 | yes |
| 7.0 | 12.718 | 7.24 | −2.404 | 0.06 | 14.973 | 92.89 | 64.17 | −16.54 | −130.99 | no |
| 9.5 | 13.015 | 12.17 | −2.911 | 0.02 | 14.932 | 92.63 | 63.23 | −18.40 | −133.76 | no |

Modes that are imaginary or under 0.1 THz are left out of the sums, and take their entropy with them. So the fit uses the longest run of volumes round the static one in which a real lowest mode keeps a third of its frequency, the share that is left out changes by under 0.05%, the cell relaxed, and the results lie on smooth curves.

The static energy is fitted by a third-order Birch–Murnaghan curve, which gives the calculated pressures within 0.05 GPa, and the phonons' free energy by a parabola, which misses it at 300 K by at most 0.108 meV per atom. Their sum F is least at the equilibrium volume. There B = V·∂²F/∂V², α = (∂s/∂V)/B with s the entropy, and Cp = Cv + T·V·B·α².

| T (K) | Volume (Å³/atom) | B (GPa) | α volume (10⁻⁶/K) | The same to first order | Cp (J/(K mol of atoms)) |
| --- | --- | --- | --- | --- | --- |
| 0 | 11.9427 | 54.9 | 0.0 | 0.0 | 0.000 |
| 50 | 11.9452 | 54.7 | 10.3 | 10.7 | 3.194 |
| 75 | 11.9490 | 54.5 | 15.6 | 16.1 | 5.582 |
| 100 | 11.9543 | 54.2 | 19.4 | 19.8 | 7.598 |
| 125 | 11.9606 | 53.9 | 22.1 | 22.4 | 9.266 |
| 150 | 11.9675 | 53.6 | 23.9 | 24.1 | 10.679 |
| 200 | 11.9826 | 53.0 | 26.2 | 26.1 | 12.997 |
| 250 | 11.9988 | 52.3 | 27.6 | 27.3 | 14.854 |
| 300 | 12.0155 | 51.7 | 28.5 | 28.0 | 16.379 |
| 350 | 12.0329 | 51.1 | 29.1 | 28.5 | 17.643 |
| 400 | 12.0506 | 50.6 | 29.6 | 28.9 | 18.697 |
| 450 | 12.0685 | 50.0 | 30.0 | 29.2 | 19.577 |
| 500 | 12.0869 | 49.4 | 30.4 | 29.4 | 20.314 |
| 600 | 12.1238 | 48.4 | 30.8 | 29.8 | 21.457 |
| 700 | 12.1614 | 47.4 | 31.2 | 30.0 | 22.279 |
| 800 | 12.1996 | 46.4 | 31.4 | 30.1 | 22.885 |
| 900 | 12.2380 | 45.5 | 31.5 | 30.3 | 23.341 |
| 1000 | 12.2766 | 44.7 | 31.5 | 30.3 | 23.693 |

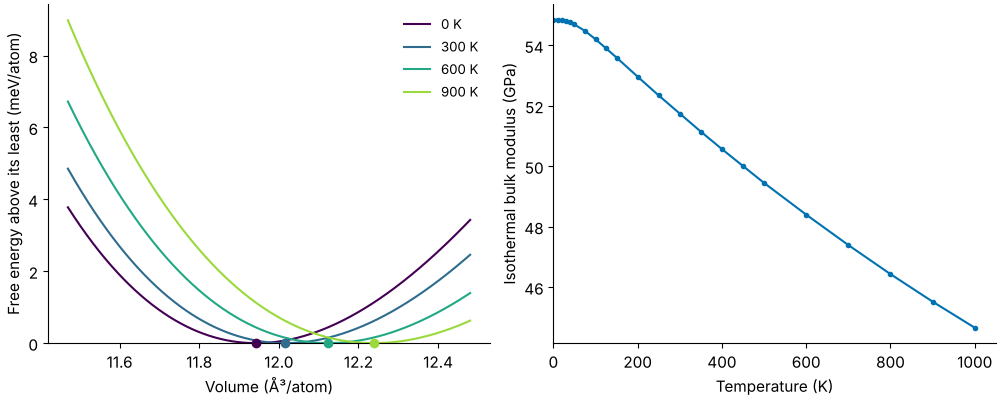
The fitted quasi-harmonic free energy of S26 against volume, each curve measured from its own lowest value, with a dot on each minimum that lies inside the range (left). The bulk modulus is the curvature at the minimum (right).

#### Error bars

The first-order calculation was repeated with a supercell of 1720 atoms, a mesh of 6×6×6 and strains of ±1.0%. Its lowest mode is 0.34 THz. At 300 K the two runs give the following.

| Run | α along a (10⁻⁶/K) | along b | along c | α volume | γ = αBV/Cv | Static B (GPa) | Cp (J/(K mol of atoms)) | Entropy (J/(K mol of atoms)) |
| --- | --- | --- | --- | --- | --- | --- | --- | --- |
| Main | 22.34 | 10.68 | −1.61 | 28.00 | 0.65 | 52.92 | 16.37 | 18.16 |
| Repeated | 19.83 | 10.07 | 1.12 | 27.08 | 0.63 | 52.78 | 16.36 | 18.17 |

The fit over volume was repeated without an outer volume.

| Fit | B (GPa) | α volume (10⁻⁶/K) |
| --- | --- | --- |
| All volumes | 51.74 | 28.48 |
| Without the smallest | 50.92 | 29.07 |
| Without the largest | 52.10 | 27.59 |

| Value | Source | Arithmetic | Change |
| --- | --- | --- | --- |
| Volume expansion, first order (10⁻⁶/K) | supercell, mesh and strain | 27.08 − 28.00 | −0.92 |
| Volume expansion, first order (10⁻⁶/K) | the two theories | 28.48 − 28.00 | 0.48 |
| Volume expansion, quasi-harmonic over volume (10⁻⁶/K) | the two theories | 28.00 − 28.48 | −0.48 |
| Volume expansion, quasi-harmonic over volume (10⁻⁶/K) | the fit's range | 27.59 − 28.48 | −0.89 |
| Grüneisen parameter, αBV/Cv | supercell, mesh and strain | 0.63 − 0.65 | −0.02 |
| Grüneisen parameter, αBV/Cv | the two theories | 0.48 × 0.0233, which is BV/Cv in 10⁶ K | 0.01 |
| Cp (J/(K mol of atoms)) | supercell, mesh and strain | 16.36 − 16.37 | −0.01 |
| Cp (J/(K mol of atoms)) | the expansion's bar | 2 × 1.04/36.78 × 0.10, which is Cp − Cv; 36.78 is the sum of the principal expansions without their signs | 0.01 |
| Vibrational entropy (J/(K mol of atoms)) | supercell, mesh and strain | 18.17 − 18.16 | 0.01 |
| Static bulk modulus (GPa) | supercell, mesh and strain | 52.78 − 52.92 | −0.14 |
| Bulk modulus, quasi-harmonic over volume (GPa) | the fit's range | 50.92 − 51.74 | −0.82 |

A value's bar is the root of the sum of the squares of its changes, and at least one in the last place that is printed.

### The polymorph's values

| At 300 K | Value | Error bar | The bar covers |
| --- | --- | --- | --- |
| Volume expansion, first order (10⁻⁶/K) | 28.0 | ±1.0 | supercell, mesh and strain; the two theories |
| Volume expansion, quasi-harmonic over volume (10⁻⁶/K) | 28.5 | ±1.0 | the two theories; the fit's range |
| Grüneisen parameter, αBV/Cv | 0.65 | ±0.02 | supercell, mesh and strain; the two theories |
| Cp (J/(K mol of atoms)) | 16.37 | ±0.01 | supercell, mesh and strain; the expansion's bar |
| Vibrational entropy (J/(K mol of atoms)) | 18.16 | ±0.01 | supercell, mesh and strain |
| Static bulk modulus (GPa) | 52.9 | ±0.1 | supercell, mesh and strain |
| Bulk modulus, quasi-harmonic over volume (GPa) | 51.7 | ±0.8 | the fit's range |
| Cp (J/(g K)) | 0.408 | ±0.001 | supercell, mesh and strain; the expansion's bar |
| Debye temperature of the hot limit, from the mean square frequency (K) | 1194 | not calculated | nothing |

The linear expansion of S26 at 300 K, to first order and in 10⁻⁶/K, is:

| Run | Along a | Along b | Along c | Least principal value | Middle | Greatest |
| --- | --- | --- | --- | --- | --- | --- |
| Main | 22.3 | 10.7 | −1.6 | −4.4 | 10.0 | 22.4 |
| Repeated with other settings | 19.8 | 10.1 | 1.1 | −1.9 | 9.1 | 19.8 |

No bar covers anharmonicity beyond the quasi-harmonic level or the functional's error. No separate long-range electric term is added to the phonons, so the splitting of longitudinal from transverse optical modes is missing at Γ and rough near it. Values above room temperature assume that the phase survives.

The route over volume fits a parabola to the phonons' free energy and entropy. On the same volumes, other polynomials give:

| T (K) | Fit | Volume expansion (10⁻⁶/K) | Bulk modulus (GPa) |
| --- | --- | --- | --- |
| 900 | Parabola, as above | 31.5 | 45.5 |
| 900 | Cubic | 37.7 | 38.2 |
| 900 | Quartic | 34.1 | 38.5 |

So these quasi-harmonic values hang on the fit's order, which no bar covers. The higher orders also follow the noise more, so they don't replace the parabola's.

## Thermal conductivity of the lattice of polymorph S26

The phonons here are calculated in the learned interatomic potential that was used for the structure search.

Phonons carry heat in two ways. Each mode travels as a particle until it is scattered, which gives κ = Σ c·v·v·τ/V from its heat capacity c, group velocity v and lifetime τ. Where branches lie closer together than their widths, heat also passes between them like a wave. That second part, the coherence, comes from the terms of the Green–Kubo formula that join two different branches at one wave vector, each weighted by a Lorentzian of their difference in frequency with the sum of their widths. It is negligible in simple crystals, but its share grows with temperature, and it can dominate in large or soft cells. Both need the modes' widths, and so the cubic part of the energy.

### Polymorph S26

The structure (40 atoms in the primitive cell) is at rest in the potential, and its harmonic constants come from a supercell of 3200 atoms.

#### How anharmonic it is

Six supercells were drawn at each temperature from the harmonic phonons' own distribution of displacements, with zero-point motion and without modes under 0.3 THz. The measure is the rms of the force that the harmonic constants miss, over the rms of the whole force. The test's supercell is smaller than the phonons', and has harmonic constants of its own. Perturbation theory is taken here to be rough where that passes 0.4.

| T (K) | All atoms | B | O | Sb | Lu |
| --- | --- | --- | --- | --- | --- |
| 100 | 0.199 | 0.192 | 0.204 | 0.209 | 0.210 |
| 300 | 0.234 | 0.216 | 0.246 | 0.246 | 0.251 |
| 600 | 0.302 | 0.267 | 0.320 | 0.325 | 0.333 |

#### Third-order force constants

Each atom of the primitive cell was moved by ±0.03 Å along each axis, together with each atom within 5.04 Å of it, in a supercell of 160 atoms. That took 68,112 supercells. From the force F on a third atom, Φ = −[F(+,+) − F(+,−) − F(−,+) + F(−,−)]/(4h²), where h is the step. The constants were kept for the 43,168 ordered sets of three atoms, the first in the primitive cell, that all lie within that range of one another. They should not depend on the order of the three, and averaging over the orders changed them by 0.48%. They should also sum to zero over any one atom, since moving the whole crystal costs nothing. The cut-off breaks that rule slightly, and restoring it changed them by 0.73%.

#### Widths

A mode decays into two others, or merges with one, at a rate given by the golden rule, and its width is that rate over 2π. The sum runs over a mesh of 125 wave vectors, of which 63 are distinct, with tetrahedra for the conservation of energy. Natural isotopes add a width that doesn't depend on temperature. Widths here are full widths in THz, and a lifetime is τ = 1/(2π × width). These are the optical modes at Γ. The rule fails for a mode that is wider than its frequency, and overstates the isotopes' width in a flat branch. No separate long-range electric term is added to the phonons, so the splitting of longitudinal from transverse optical modes is missing at Γ and rough near it.

| Mode | THz | Width at 100 K | 300 K | 600 K | From isotopes | Lifetime at 300 K (ps) |
| --- | --- | --- | --- | --- | --- | --- |
| 4 | 1.87 | 0.0203 | 0.0807 | 0.1672 | 0.0000 | 1.97 |
| 5 | 2.09 | 0.0106 | 0.0441 | 0.0917 | 0.0001 | 3.61 |
| 6 | 2.33 | 0.0148 | 0.0566 | 0.1169 | 0.0000 | 2.81 |
| 7 | 2.38 | 0.0206 | 0.0793 | 0.1636 | 0.0001 | 2.01 |
| 8 | 2.61 | 0.0186 | 0.0746 | 0.1555 | 0.0001 | 2.13 |
| 9 | 2.70 | 0.0211 | 0.0843 | 0.1756 | 0.0002 | 1.88 |
| 10 | 2.83 | 0.0123 | 0.0544 | 0.1155 | 0.0002 | 2.92 |
| 11 | 2.94 | 0.0270 | 0.0991 | 0.2044 | 0.0003 | 1.60 |
| 12 | 3.14 | 0.0224 | 0.0829 | 0.1712 | 0.0001 | 1.92 |
| 13 | 3.25 | 0.0204 | 0.0811 | 0.1692 | 0.0001 | 1.96 |
| 14 | 3.33 | 0.0189 | 0.0760 | 0.1595 | 0.0002 | 2.09 |
| 15 | 3.46 | 0.0196 | 0.0757 | 0.1573 | 0.0001 | 2.10 |
| 16 | 3.55 | 0.0195 | 0.0753 | 0.1572 | 0.0003 | 2.10 |
| 17 | 3.64 | 0.0177 | 0.0711 | 0.1483 | 0.0001 | 2.24 |
| 18 | 3.81 | 0.0279 | 0.1060 | 0.2195 | 0.0003 | 1.50 |
| 19 | 3.87 | 0.0271 | 0.1012 | 0.2095 | 0.0000 | 1.57 |
| 20 | 4.00 | 0.0355 | 0.1356 | 0.2823 | 0.0001 | 1.17 |
| 21 | 4.19 | 0.0290 | 0.1101 | 0.2290 | 0.0002 | 1.44 |
| 22 | 4.37 | 0.0341 | 0.1197 | 0.2460 | 0.0004 | 1.33 |
| 23 | 4.46 | 0.0318 | 0.1154 | 0.2383 | 0.0004 | 1.37 |
| 24 | 4.67 | 0.0487 | 0.1716 | 0.3537 | 0.0003 | 0.926 |
| 25 | 4.75 | 0.0390 | 0.1387 | 0.2869 | 0.0003 | 1.14 |
| 26 | 4.88 | 0.0358 | 0.1363 | 0.2838 | 0.0002 | 1.17 |
| 27 | 4.96 | 0.0361 | 0.1285 | 0.2655 | 0.0004 | 1.23 |
| 28 | 5.00 | 0.0373 | 0.1418 | 0.2961 | 0.0004 | 1.12 |
| 29 | 5.09 | 0.0338 | 0.1182 | 0.2431 | 0.0006 | 1.34 |
| 30 | 5.32 | 0.0382 | 0.1346 | 0.2777 | 0.0004 | 1.18 |
| 31 | 5.49 | 0.0379 | 0.1304 | 0.2700 | 0.0009 | 1.21 |
| 32 | 5.64 | 0.0384 | 0.1339 | 0.2776 | 0.0003 | 1.19 |
| 33 | 5.72 | 0.0471 | 0.1595 | 0.3281 | 0.0002 | 0.997 |
| 34 | 5.81 | 0.0399 | 0.1302 | 0.2665 | 0.0004 | 1.22 |
| 35 | 5.86 | 0.0399 | 0.1455 | 0.3038 | 0.0004 | 1.09 |
| 36 | 5.96 | 0.0402 | 0.1387 | 0.2876 | 0.0004 | 1.14 |
| 37 | 6.11 | 0.0417 | 0.1410 | 0.2907 | 0.0006 | 1.12 |
| 38 | 6.20 | 0.0428 | 0.1459 | 0.3015 | 0.0004 | 1.09 |
| 39 | 6.40 | 0.0625 | 0.2026 | 0.4154 | 0.0004 | 0.784 |
| 40 | 6.63 | 0.0573 | 0.1889 | 0.3895 | 0.0010 | 0.838 |
| 41 | 6.68 | 0.0422 | 0.1399 | 0.2888 | 0.0007 | 1.13 |
| 42 | 6.71 | 0.0566 | 0.1921 | 0.3971 | 0.0007 | 0.825 |
| 43 | 7.06 | 0.0521 | 0.1696 | 0.3499 | 0.0008 | 0.934 |
| 44 | 7.08 | 0.0611 | 0.1942 | 0.3984 | 0.0007 | 0.817 |
| 45 | 7.25 | 0.0676 | 0.2154 | 0.4431 | 0.0010 | 0.736 |
| 46 | 7.36 | 0.0882 | 0.2758 | 0.5740 | 0.0002 | 0.577 |
| 47 | 7.50 | 0.0871 | 0.2715 | 0.5576 | 0.0016 | 0.583 |
| 48 | 7.75 | 0.0862 | 0.2672 | 0.5477 | 0.0006 | 0.594 |
| 49 | 7.91 | 0.0877 | 0.2724 | 0.5592 | 0.0003 | 0.584 |
| 50 | 8.14 | 0.0994 | 0.2937 | 0.5993 | 0.0012 | 0.540 |
| 51 | 8.44 | 0.0644 | 0.1990 | 0.4114 | 0.0032 | 0.787 |
| 52 | 8.54 | 0.1072 | 0.3365 | 0.6950 | 0.0015 | 0.471 |
| 53 | 8.68 | 0.0834 | 0.2496 | 0.5124 | 0.0011 | 0.635 |
| 54 | 8.87 | 0.0699 | 0.2147 | 0.4412 | 0.0014 | 0.737 |
| 55 | 9.14 | 0.0931 | 0.2978 | 0.6203 | 0.0004 | 0.534 |
| 56 | 9.29 | 0.0901 | 0.2755 | 0.5653 | 0.0026 | 0.572 |
| 57 | 9.72 | 0.1360 | 0.4009 | 0.8235 | 0.0022 | 0.395 |
| 58 | 9.98 | 0.0936 | 0.2742 | 0.5650 | 0.0020 | 0.576 |
| 59 | 10.05 | 0.1170 | 0.3573 | 0.7478 | 0.0011 | 0.444 |
| 60 | 10.29 | 0.1255 | 0.3756 | 0.7808 | 0.0015 | 0.422 |
| 61 | 10.37 | 0.1301 | 0.3779 | 0.7828 | 0.0027 | 0.418 |
| 62 | 10.87 | 0.1721 | 0.4726 | 0.9665 | 0.0016 | 0.336 |
| 63 | 11.22 | 0.1577 | 0.4293 | 0.8734 | 0.0013 | 0.370 |
| 64 | 11.35 | 0.1776 | 0.4553 | 0.9131 | 0.0032 | 0.347 |
| 65 | 11.57 | 0.1613 | 0.4123 | 0.8278 | 0.0009 | 0.385 |
| 66 | 12.49 | 0.1196 | 0.3046 | 0.6235 | 0.0057 | 0.513 |
| 67 | 12.81 | 0.1667 | 0.4014 | 0.7979 | 0.0035 | 0.393 |
| 68 | 13.19 | 0.1214 | 0.3120 | 0.6530 | 0.0000 | 0.510 |
| 69 | 13.85 | 0.1659 | 0.3962 | 0.7996 | 0.0052 | 0.396 |
| 70 | 14.21 | 0.1156 | 0.3341 | 0.7555 | 0.0039 | 0.471 |
| 71 | 14.62 | 0.1224 | 0.3470 | 0.7893 | 0.0018 | 0.456 |
| 72 | 15.60 | 0.0971 | 0.2628 | 0.5594 | 0.0116 | 0.580 |
| 73 | 16.65 | 0.1045 | 0.2314 | 0.4714 | 0.0487 | 0.568 |
| 74 | 17.01 | 0.0914 | 0.2027 | 0.4054 | 0.0063 | 0.761 |
| 75 | 17.06 | 0.1268 | 0.2579 | 0.4964 | 0.0019 | 0.613 |
| 76 | 17.32 | 0.1022 | 0.2223 | 0.4343 | 0.0169 | 0.665 |
| 77 | 17.49 | 0.0880 | 0.1965 | 0.3860 | 0.0139 | 0.756 |
| 78 | 17.51 | 0.0947 | 0.1912 | 0.3667 | 0.0180 | 0.761 |
| 79 | 17.79 | 0.0988 | 0.1891 | 0.3575 | 0.0660 | 0.624 |
| 80 | 18.19 | 0.0941 | 0.1744 | 0.3266 | 0.0255 | 0.796 |
| 81 | 19.50 | 0.1702 | 0.3111 | 0.5879 | 0.0450 | 0.447 |
| 82 | 19.72 | 0.2261 | 0.4275 | 0.8200 | 0.0149 | 0.360 |
| 83 | 20.28 | 0.1018 | 0.1994 | 0.3931 | 0.6994 | 0.177 |
| 84 | 20.50 | 0.1435 | 0.2566 | 0.4900 | 0.2509 | 0.314 |
| 85 | 20.59 | 0.0517 | 0.0972 | 0.1859 | 1.1607 | 0.127 |
| 86 | 20.86 | 0.0886 | 0.1661 | 0.3208 | 0.5301 | 0.229 |
| 87 | 20.97 | 0.1016 | 0.1956 | 0.3959 | 0.1777 | 0.426 |
| 88 | 21.08 | 0.1104 | 0.1983 | 0.3723 | 0.0975 | 0.538 |
| 89 | 21.23 | 0.0693 | 0.1219 | 0.2386 | 1.0525 | 0.136 |
| 90 | 21.32 | 0.1590 | 0.2847 | 0.5766 | 0.2749 | 0.284 |
| 91 | 21.44 | 0.1377 | 0.2468 | 0.4842 | 0.0230 | 0.590 |
| 92 | 21.63 | 0.1379 | 0.2415 | 0.4537 | 0.0899 | 0.480 |
| 93 | 21.78 | 0.0679 | 0.1198 | 0.2323 | 0.0000 | 1.33 |
| 94 | 22.11 | 0.0851 | 0.1488 | 0.2821 | 0.0937 | 0.657 |
| 95 | 22.26 | 0.1122 | 0.2026 | 0.3882 | 0.1402 | 0.464 |
| 96 | 22.36 | 0.0443 | 0.0980 | 0.2061 | 1.6419 | 0.0915 |
| 97 | 27.18 | 0.1129 | 0.1743 | 0.3093 | 0.1529 | 0.486 |
| 98 | 27.84 | 0.1539 | 0.2595 | 0.4836 | 0.1487 | 0.390 |
| 99 | 28.14 | 0.6028 | 0.7760 | 1.2653 | 0.2304 | 0.158 |
| 100 | 28.24 | 0.3107 | 0.4273 | 0.7212 | 0.1915 | 0.257 |
| 101 | 29.09 | 0.2022 | 0.2822 | 0.4841 | 0.3433 | 0.254 |
| 102 | 29.10 | 0.1126 | 0.1698 | 0.3070 | 0.1841 | 0.450 |
| 103 | 29.27 | 0.2428 | 0.3358 | 0.5758 | 0.0888 | 0.375 |
| 104 | 29.52 | 0.1211 | 0.1885 | 0.3434 | 0.0002 | 0.843 |
| 105 | 33.84 | 0.1287 | 0.2651 | 0.5115 | 0.0233 | 0.552 |
| 106 | 34.50 | 0.1736 | 0.3257 | 0.6117 | 0.0505 | 0.423 |
| 107 | 34.71 | 0.1345 | 0.2705 | 0.5256 | 0.8858 | 0.138 |
| 108 | 34.91 | 0.1710 | 0.3300 | 0.6372 | 1.4820 | 0.0878 |
| 109 | 36.49 | 0.2344 | 0.4131 | 0.7506 | 0.3209 | 0.217 |
| 110 | 36.92 | 0.2690 | 0.5490 | 1.0450 | 0.2660 | 0.195 |
| 111 | 37.28 | 0.2005 | 0.3831 | 0.7108 | 0.4072 | 0.201 |
| 112 | 38.39 | 0.2396 | 0.5046 | 0.9538 | 0.9973 | 0.106 |
| 113 | 39.79 | 0.1099 | 0.2161 | 0.3926 | the rule fails | none |
| 114 | 40.18 | 0.2796 | 0.5126 | 0.9079 | 0.0000 | 0.311 |
| 115 | 40.87 | 0.2158 | 0.3835 | 0.6732 | 1.0651 | 0.110 |
| 116 | 41.33 | 0.2290 | 0.3556 | 0.5926 | 1.5083 | 0.0854 |
| 117 | 41.41 | 0.2351 | 0.3627 | 0.6029 | 1.4708 | 0.0868 |
| 118 | 41.87 | 0.3553 | 0.4734 | 0.7347 | 0.0893 | 0.283 |
| 119 | 42.48 | 0.2937 | 0.3995 | 0.6250 | 1.6889 | 0.0762 |
| 120 | 43.68 | 0.1893 | 0.2787 | 0.4513 | 1.9264 | 0.0722 |

Over the whole mesh at 300 K, with the branches numbered by frequency and the means weighted by heat capacity:

| Branch | Mean THz | Heat capacity (kJ/(m³ K)) | Mean speed (km/s) | Mean width (THz) | Particle conductivity (mW/(m K)) |
| --- | --- | --- | --- | --- | --- |
| 1 | 1.17 | 28.7 | 1.546 | 0.0423 | 232.6 |
| 2 | 1.45 | 28.7 | 1.580 | 0.0408 | 291.7 |
| 3 | 1.72 | 28.6 | 1.211 | 0.0504 | 168.7 |
| 4 | 1.94 | 28.8 | 0.904 | 0.0529 | 40.1 |
| 5 | 2.09 | 28.8 | 0.669 | 0.0527 | 16.2 |
| 6 | 2.26 | 28.7 | 0.646 | 0.0546 | 14.5 |
| 7 | 2.42 | 28.7 | 0.605 | 0.0587 | 12.8 |
| 8 | 2.56 | 28.6 | 0.566 | 0.0597 | 9.9 |
| 9 | 2.69 | 28.6 | 0.548 | 0.0622 | 9.5 |
| 10 | 2.82 | 28.6 | 0.375 | 0.0652 | 4.2 |
| 11 | 2.94 | 28.5 | 0.412 | 0.0682 | 4.7 |
| 12 | 3.06 | 28.5 | 0.409 | 0.0707 | 4.3 |
| 13 | 3.18 | 28.4 | 0.433 | 0.0732 | 4.8 |
| 14 | 3.29 | 28.4 | 0.439 | 0.0753 | 4.6 |
| 15 | 3.43 | 28.3 | 0.416 | 0.0816 | 4.3 |
| 16 | 3.55 | 28.3 | 0.407 | 0.0898 | 3.3 |
| 17 | 3.68 | 28.2 | 0.373 | 0.0938 | 2.8 |
| 18 | 3.80 | 28.2 | 0.470 | 0.1045 | 3.7 |
| 19 | 3.94 | 28.1 | 0.482 | 0.1129 | 3.7 |
| 20 | 4.08 | 28.0 | 0.480 | 0.1179 | 3.7 |
| 21 | 4.23 | 28.0 | 0.403 | 0.1228 | 2.3 |
| 22 | 4.35 | 27.9 | 0.463 | 0.1226 | 3.1 |
| 23 | 4.48 | 27.8 | 0.443 | 0.1293 | 2.6 |
| 24 | 4.62 | 27.8 | 0.422 | 0.1246 | 2.5 |
| 25 | 4.73 | 27.7 | 0.409 | 0.1225 | 2.3 |
| 26 | 4.83 | 27.6 | 0.429 | 0.1316 | 2.5 |
| 27 | 4.97 | 27.6 | 0.389 | 0.1308 | 2.0 |
| 28 | 5.10 | 27.5 | 0.373 | 0.1318 | 1.8 |
| 29 | 5.23 | 27.4 | 0.416 | 0.1339 | 2.2 |
| 30 | 5.34 | 27.3 | 0.420 | 0.1382 | 2.2 |
| 31 | 5.47 | 27.3 | 0.397 | 0.1418 | 1.9 |
| 32 | 5.59 | 27.2 | 0.328 | 0.1416 | 1.4 |
| 33 | 5.67 | 27.1 | 0.373 | 0.1419 | 1.7 |
| 34 | 5.78 | 27.1 | 0.411 | 0.1492 | 2.0 |
| 35 | 5.90 | 27.0 | 0.415 | 0.1525 | 1.9 |
| 36 | 6.02 | 26.9 | 0.376 | 0.1448 | 1.6 |
| 37 | 6.15 | 26.8 | 0.354 | 0.1563 | 1.5 |
| 38 | 6.30 | 26.7 | 0.443 | 0.1583 | 2.0 |
| 39 | 6.44 | 26.6 | 0.440 | 0.1693 | 1.9 |
| 40 | 6.57 | 26.5 | 0.475 | 0.1698 | 2.2 |
| 41 | 6.71 | 26.4 | 0.493 | 0.1804 | 2.3 |
| 42 | 6.85 | 26.3 | 0.520 | 0.1968 | 2.2 |
| 43 | 6.99 | 26.2 | 0.499 | 0.1923 | 2.3 |
| 44 | 7.14 | 26.1 | 0.460 | 0.1903 | 1.9 |
| 45 | 7.28 | 26.0 | 0.424 | 0.2157 | 1.4 |
| 46 | 7.48 | 25.8 | 0.435 | 0.2304 | 1.3 |
| 47 | 7.65 | 25.7 | 0.455 | 0.2394 | 1.4 |
| 48 | 7.81 | 25.5 | 0.502 | 0.2502 | 1.6 |
| 49 | 8.00 | 25.4 | 0.532 | 0.2695 | 1.7 |
| 50 | 8.19 | 25.2 | 0.362 | 0.2522 | 0.8 |
| 51 | 8.41 | 25.0 | 0.383 | 0.2584 | 0.9 |
| 52 | 8.57 | 24.9 | 0.366 | 0.2638 | 0.8 |
| 53 | 8.73 | 24.7 | 0.443 | 0.2710 | 1.1 |
| 54 | 8.89 | 24.6 | 0.425 | 0.2584 | 1.1 |
| 55 | 9.24 | 24.3 | 0.439 | 0.3097 | 0.9 |
| 56 | 9.41 | 24.1 | 0.624 | 0.3272 | 2.0 |
| 57 | 9.72 | 23.8 | 0.519 | 0.3444 | 1.3 |
| 58 | 9.95 | 23.6 | 0.595 | 0.3498 | 1.6 |
| 59 | 10.21 | 23.4 | 0.566 | 0.3511 | 1.3 |
| 60 | 10.42 | 23.2 | 0.466 | 0.3614 | 0.8 |
| 61 | 10.70 | 22.9 | 0.759 | 0.3930 | 2.2 |
| 62 | 10.98 | 22.6 | 0.691 | 0.4084 | 1.7 |
| 63 | 11.34 | 22.2 | 0.579 | 0.4283 | 1.1 |
| 64 | 11.65 | 21.9 | 0.977 | 0.4203 | 3.3 |
| 65 | 12.07 | 21.5 | 0.679 | 0.4812 | 1.7 |
| 66 | 12.52 | 21.0 | 0.561 | 0.4001 | 1.1 |
| 67 | 12.90 | 20.6 | 0.744 | 0.3940 | 1.9 |
| 68 | 13.40 | 20.1 | 0.632 | 0.3714 | 1.6 |
| 69 | 13.83 | 19.6 | 0.688 | 0.3608 | 1.6 |
| 70 | 14.34 | 19.1 | 0.629 | 0.3274 | 1.5 |
| 71 | 14.79 | 18.6 | 0.804 | 0.3232 | 2.5 |
| 72 | 15.59 | 17.7 | 0.805 | 0.2688 | 2.7 |
| 73 | 16.69 | 16.6 | 0.158 | 0.3071 | 0.1 |
| 74 | 17.09 | 16.1 | 0.255 | 0.2207 | 0.3 |
| 75 | 17.20 | 16.0 | 0.320 | 0.2621 | 0.4 |
| 76 | 17.35 | 15.9 | 0.240 | 0.2174 | 0.3 |
| 77 | 17.44 | 15.8 | 0.248 | 0.2144 | 0.3 |
| 78 | 17.54 | 15.7 | 0.474 | 0.2084 | 1.4 |
| 79 | 17.76 | 15.4 | 0.230 | 0.2526 | 0.2 |
| 80 | 18.04 | 15.1 | 0.772 | 0.1963 | 3.1 |
| 81 | 19.54 | 13.6 | 0.343 | 0.3698 | 0.3 |
| 82 | 19.80 | 13.4 | 0.396 | 0.3712 | 0.4 |
| 83 | 20.32 | 12.9 | 0.213 | 1.1358 | 0.1 |
| 84 | 20.51 | 12.7 | 0.281 | 0.4663 | 0.1 |
| 85 | 20.63 | 12.6 | 0.230 | 1.0480 | 0.1 |
| 86 | 20.81 | 12.4 | 0.441 | 0.4646 | 0.3 |
| 87 | 21.00 | 12.2 | 0.314 | 0.5574 | 0.2 |
| 88 | 21.12 | 12.1 | 0.233 | 0.6118 | 0.1 |
| 89 | 21.25 | 12.0 | 0.331 | 0.6058 | 0.2 |
| 90 | 21.36 | 11.9 | 0.347 | 0.5393 | 0.2 |
| 91 | 21.55 | 11.7 | 0.413 | 0.5041 | 0.3 |
| 92 | 21.69 | 11.6 | 0.240 | 0.7420 | 0.1 |
| 93 | 21.86 | 11.4 | 0.261 | 0.4939 | 0.1 |
| 94 | 22.19 | 11.1 | 0.287 | 0.4772 | 0.2 |
| 95 | 22.36 | 11.0 | 0.248 | 1.3717 | 0.1 |
| 96 | 22.47 | 10.9 | 0.403 | 1.2727 | 0.7 |
| 97 | 27.19 | 7.3 | 0.074 | 0.7270 | 0.0 |
| 98 | 27.86 | 6.8 | 0.106 | 0.4592 | 0.0 |
| 99 | 28.15 | 6.7 | 0.099 | 0.8574 | 0.0 |
| 100 | 28.23 | 6.6 | 0.116 | 0.5470 | 0.0 |
| 101 | 29.09 | 6.1 | 0.072 | 0.5245 | 0.0 |
| 102 | 29.13 | 6.1 | 0.092 | 0.4268 | 0.0 |
| 103 | 29.30 | 6.0 | 0.102 | 0.4639 | 0.0 |
| 104 | 29.46 | 5.9 | 0.153 | 0.3205 | 0.0 |
| 105 | 34.08 | 3.7 | 0.893 | 1.6266 | 0.2 |
| 106 | 34.73 | 3.5 | 0.517 | 1.9154 | 0.1 |
| 107 | 34.96 | 3.4 | 0.670 | 1.8339 | 0.1 |
| 108 | 35.36 | 3.3 | 1.521 | 1.0308 | 0.9 |
| 109 | 36.67 | 2.8 | 0.886 | 1.4293 | 0.1 |
| 110 | 37.08 | 2.7 | 0.815 | 1.3161 | 0.1 |
| 111 | 37.51 | 2.6 | 0.705 | 1.5659 | 0.1 |
| 112 | 38.37 | 2.4 | 1.271 | 1.1435 | 0.3 |
| 113 | 39.93 | 2.0 | 0.340 | the rule fails | 0.0 |
| 114 | 40.40 | 1.9 | 0.651 | 2.5029 | 0.0 |
| 115 | 40.94 | 1.8 | 0.784 | 1.5000 | 0.1 |
| 116 | 41.33 | 1.7 | 0.569 | 1.6967 | 0.0 |
| 117 | 41.73 | 1.6 | 0.610 | 2.0481 | 0.0 |
| 118 | 42.08 | 1.6 | 0.895 | 1.4356 | 0.1 |
| 119 | 42.59 | 1.5 | 0.822 | 1.6342 | 0.1 |
| 120 | 43.58 | 1.3 | 0.593 | 4.6505 | 0.0 |

The heat capacity comes to 2.27 MJ/(m³ K), and the last column to 0.945 W/(m K). The mean mode moves at 0.50 km/s and has a width of 0.27 THz, against a mean spacing between branches of 44.03/120 = 0.37 THz. Weighted by the particle conductivity, the median speed is 2.47 km/s, the median lifetime 7.6 ps and the median mean free path 19 nm.

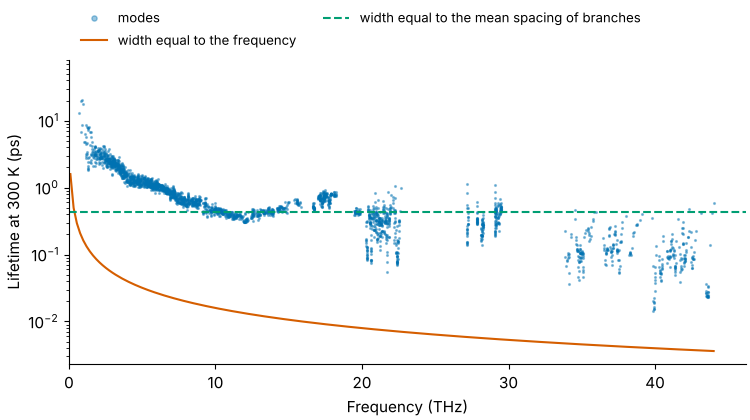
The lifetimes at 300 K of 2,500 modes of S26, picked at random from the mesh's distinct wave vectors. Modes below the dashed line overlap their neighbours, as do some above it where branches crowd. Below the solid line a mode would hardly oscillate, and none of those drawn lies there. The short lifetimes in flat branches from 39.8 THz up are probably artefacts of the rule for isotopes, which fails there.

#### The conductivity

Conductivities are in W/(m K). x, y and z are the Cartesian axes in which the conventional cell's unit vectors are a = (−0.318, −0.948, 0.000), b = (−1.000, 0.000, 0.000), c = (−0.302, −0.232, −0.924).

| T (K) | xx | yy | zz | yz | xz | xy | Mean as particles | Mean between branches | Mean in total | Width ÷ frequency, capped at 100%, mean by heat capacity |
| --- | --- | --- | --- | --- | --- | --- | --- | --- | --- | --- |
| 50 | 8.951 | 7.268 | 12.668 | −0.546 | −0.284 | −1.417 | 9.607 | 0.022 | 9.629 | 0.3% |
| 100 | 3.253 | 2.694 | 4.400 | −0.132 | −0.074 | −0.453 | 3.330 | 0.119 | 3.449 | 0.8% |
| 150 | 2.118 | 1.784 | 2.786 | −0.053 | −0.043 | −0.264 | 2.007 | 0.223 | 2.230 | 1.3% |
| 200 | 1.678 | 1.433 | 2.162 | −0.022 | −0.032 | −0.191 | 1.450 | 0.308 | 1.757 | 1.7% |
| 300 | 1.319 | 1.150 | 1.651 | 0.002 | −0.026 | −0.132 | 0.945 | 0.429 | 1.374 | 2.5% |
| 400 | 1.173 | 1.038 | 1.439 | 0.010 | −0.027 | −0.110 | 0.707 | 0.510 | 1.217 | 3.2% |
| 500 | 1.097 | 0.982 | 1.326 | 0.013 | −0.030 | −0.100 | 0.567 | 0.568 | 1.135 | 3.9% |
| 600 | 1.051 | 0.949 | 1.256 | 0.014 | −0.034 | −0.096 | 0.475 | 0.611 | 1.085 | 4.6% |
| 750 | 1.008 | 0.922 | 1.192 | 0.013 | −0.039 | −0.093 | 0.382 | 0.658 | 1.040 | 5.6% |
| 900 | 0.981 | 0.907 | 1.153 | 0.012 | −0.044 | −0.092 | 0.320 | 0.693 | 1.013 | 6.6% |

At 300 K the principal values are 1.08, 1.39 and 1.65, and the terms between branches give 31% of the mean. From 300 to 600 K the mean goes as T to the power −0.34, where particles with a classical heat capacity would give −1. The value at 50 K hangs on few modes, and is the least sure.

With the heat capacity C, the mean conductivity gives the diffusivity κ/C, which sets how fast a change of temperature spreads, and the effusivity √(κC), which sets how much heat a surface takes up.

| T (K) | κ (W/(m K)) | C (MJ/(m³ K)) | Diffusivity (mm²/s) | Effusivity (W √s/(m² K)) |
| --- | --- | --- | --- | --- |
| 100 | 3.45 | 1.05 | 3.27 | 1910 |
| 300 | 1.37 | 2.27 | 0.604 | 1770 |
| 600 | 1.09 | 2.97 | 0.366 | 1790 |

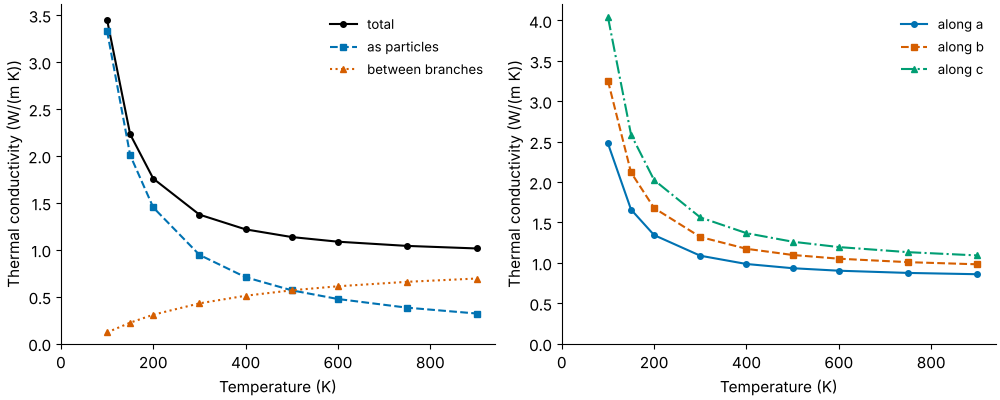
The lattice's thermal conductivity of S26, from the first run (on a mesh, with Lorentzian lines), as the mean over directions with its two parts (left), and in total along the conventional cell's axes (right).

#### Which phonons carry it

| Frequency (THz) | Particle conductivity at 300 K (mW/(m K)) |
| --- | --- |
| 0.00 to 2.20 | 750.4 |
| 2.20 to 4.40 | 95.1 |
| 4.40 to 6.60 | 35.8 |
| 6.60 to 8.80 | 20.5 |
| 8.80 to 11.00 | 12.3 |
| 11.00 to 13.20 | 9.8 |
| 13.20 to 15.40 | 7.6 |
| 15.40 to 17.60 | 4.9 |
| 17.60 to 19.80 | 3.8 |
| 19.80 to 22.00 | 1.8 |
| 22.00 to 24.20 | 0.9 |
| 24.20 to 26.40 | 0.0 |
| 26.40 to 28.60 | 0.0 |
| 28.60 to 30.80 | 0.0 |
| 30.80 to 33.01 | 0.0 |
| 33.01 to 35.21 | 0.4 |
| 35.21 to 37.41 | 1.0 |
| 37.41 to 39.61 | 0.4 |
| 39.61 to 41.81 | 0.1 |
| 41.81 to 44.01 | 0.2 |

| Mean free path up to (nm) | Share of the particle conductivity |
| --- | --- |
| 0.24 | 1.1% |
| 0.48 | 5.3% |
| 0.96 | 12.1% |
| 1.9 | 18.0% |
| 3.9 | 25.3% |
| 7.7 | 31.5% |
| 15 | 44.6% |
| 31 | 64.8% |
| 62 | 91.6% |

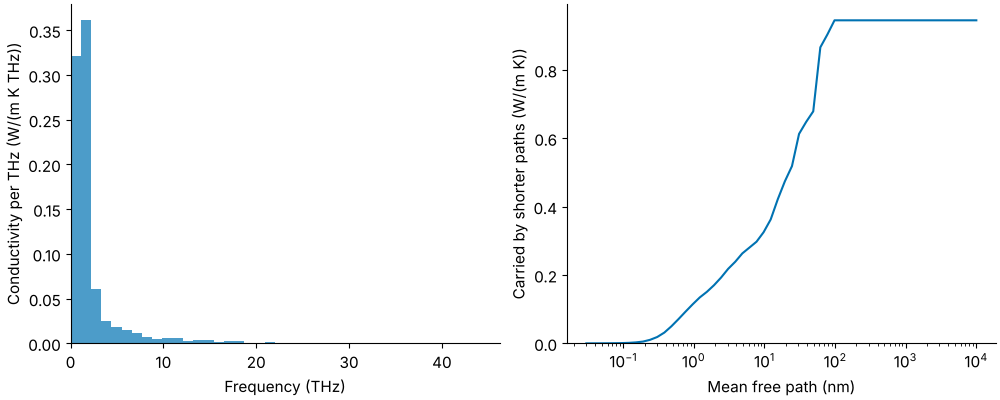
Which phonons of S26 carry the particle part of the conductivity at 300 K, by frequency (left) and accumulated over mean free path (right). Half of it comes from under 1.3 THz, and half from paths shorter than 19 nm.

Walls a distance L apart add a rate of about v/L to each mode. This is the mean conductivity with them, taking the terms between branches as unchanged, beside that of an isotopically pure crystal.

| T (K) | Large crystal | L = 10 nm | L = 30 nm | L = 100 nm | L = 1,000 nm | No isotopes |
| --- | --- | --- | --- | --- | --- | --- |
| 100 | 3.45 | 0.787 | 1.27 | 1.98 | 3.11 | 3.46 |
| 300 | 1.37 | 0.844 | 1.02 | 1.20 | 1.35 | 1.38 |
| 600 | 1.09 | 0.885 | 0.970 | 1.04 | 1.08 | 1.10 |

#### Convergence

At 300 K, as means over directions in W/(m K):

| Run | Wave vectors | Range of the constants (Å) | As particles | Between branches | Total |
| --- | --- | --- | --- | --- | --- |
| Main | 125 | 5.04 | 0.945 | 0.429 | 1.374 |
| Coarser mesh | 64 | 5.04 | 0.779 | 0.437 | 1.216 |
| Coarser mesh and shorter range | 64 | 4.13 | 0.875 | 0.425 | 1.300 |

The runs' differences give an error bar on the mean at 300 K. Where the finer mesh gives more, what a mesh misses is taken to go as its spacing.

| Source | Arithmetic | Change (W/(m K)) |
| --- | --- | --- |
| Mesh, carried on to an endless one | (1.374 − 1.216)/(∛(125/64) − 1) | 0.632 |
| Range of the constants | 1.300 − 1.216 | 0.084 |

The root of the sum of their squares is 0.638 W/(m K).

A finite mesh misses the longest sound waves, and relaxation times treat collisions that keep the crystal momentum as if they resisted the flow. Both tend to make the value too low, and leaving out four-phonon scattering and defects makes it too high.

### The polymorph's values

At 300 K the mean is 1.4 ± 0.6 W/(m K). That bar is the mean's alone, and covers the mesh and the range of the third-order constants, but those constants weren't tested against DFT for S26. It doesn't cover the harmonic supercell's size, four-phonon scattering, the shift of frequencies with temperature or defects, which may matter more.

At 300 K S26 conducts 1.09, 1.32 and 1.56 W/(m K) along its conventional axes a, b and c. Half of its particle part comes from mean free paths under 19 nm, and grains of 30 nm would bring the mean down to 1.02 W/(m K).

In S26 a coarser mesh changes the value at 300 K by −11%, so it isn't converged to better than that. No separate long-range electric term is added to the phonons, so the splitting of longitudinal from transverse optical modes is missing at Γ and rough near it. The values are for a perfect crystal, and assume that the phase survives at each temperature.



## Powder patterns and thermal motion of polymorph S26

DFT here is VASP in r²SCAN+rVV10.

The phonons here are calculated in the learned interatomic potential that was used for the structure search.

A powder pattern is how a laboratory would recognise the phase. The lines' places follow from the cell by Bragg's law, λ = 2d sin θ, and their strengths from the structure factor F = Σ f·exp(−2π² g·U·g)·exp(2πi g·r), summed over the atoms. Here g is the reciprocal vector of length 1/d, r an atom's place, U its tensor of mean square displacements, and f its scattering strength. For X-rays f starts at the atomic number and falls with sin θ/λ, and for neutrons it's a fixed length, which doesn't grow with the atomic number. Both come from standard tables for neutral, natural atoms. The wavelength is set to λ = 1.5406 Å (copper Kα₁) throughout.

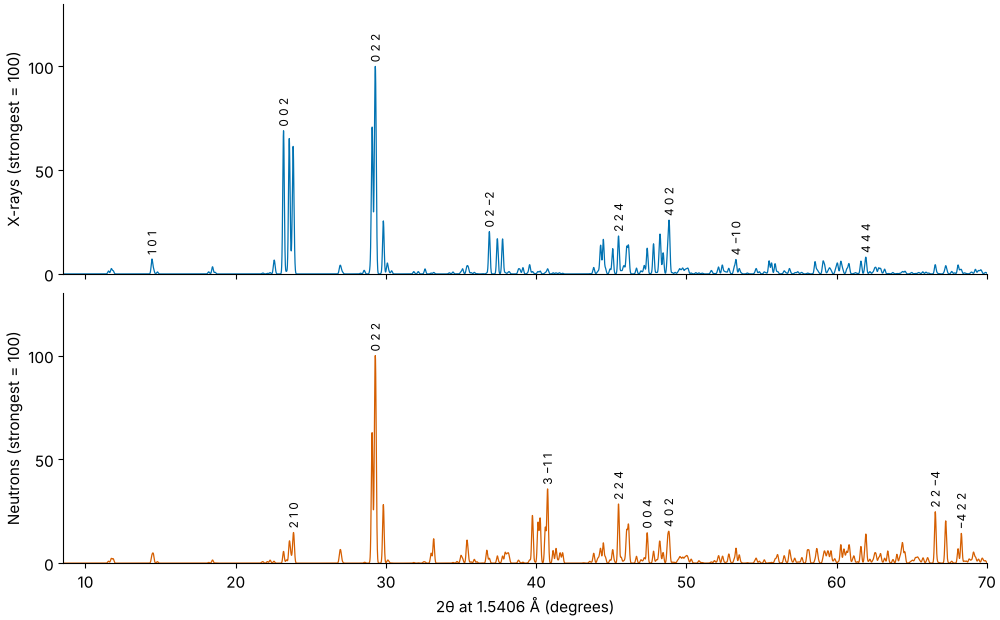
The calculated powder pattern of S26, for X-rays (top) and neutrons (bottom). Lines are given a full width of 0.12°, and some strong peaks are labelled, in the conventional cell of S26, by the reflection that adds the most at their top.

### Polymorph S26

DFT's static cell, in P1, has a = 8.056, b = 8.110 and c = 8.261 Å, with α = 72.7°, β = 71.9° and γ = 71.7°. The thermal strain comes from the learned potential's phonons in twelve strained cells. To first order it is the elastic compliance times Σ E·γ/V, where E is a mode's energy with its zero-point part, γ its Grüneisen tensor and V the volume. At 300 K that gives 0.49%, 0.37% and 0.06% along a, b and c. The cell then has a = 8.096, b = 8.140 and c = 8.266 Å, with α = 72.8°, β = 71.9° and γ = 71.8°, which is 1.0% larger in volume. The fractional coordinates are left as DFT's.

#### Thermal motion

An atom of mass m has U = Σ E·e·e*/(m·ω²), averaged over the mesh's wave vectors and summed over the branches, where E is a mode's energy with its zero-point part and e the atom's part of its eigenvector. These come from the learned potential's harmonic phonons, on a mesh of 8×8×8. A finite mesh misses a little of the longest waves' motion. At 300 K the distinct sites have the following, in Å², with B = 8π²U for the mean.

| Element and Wyckoff letter | x | y | z | Least U | Middle | Greatest | Mean U | B |
| --- | --- | --- | --- | --- | --- | --- | --- | --- |
| B a | 0.2007 | 0.7049 | 0.6933 | 0.0064 | 0.0070 | 0.0098 | 0.0077 | 0.61 |
| B a | 0.7290 | 0.7451 | 0.7049 | 0.0051 | 0.0067 | 0.0101 | 0.0073 | 0.58 |
| B a | 0.1905 | 0.1995 | 0.6963 | 0.0056 | 0.0072 | 0.0086 | 0.0071 | 0.56 |
| B a | 0.6946 | 0.1778 | 0.6961 | 0.0058 | 0.0061 | 0.0096 | 0.0072 | 0.57 |
| B a | 0.1854 | 0.2013 | 0.2010 | 0.0054 | 0.0068 | 0.0086 | 0.0069 | 0.55 |
| B a | 0.1923 | 0.6799 | 0.1991 | 0.0053 | 0.0067 | 0.0091 | 0.0070 | 0.56 |
| B a | 0.7111 | 0.7110 | 0.2295 | 0.0058 | 0.0068 | 0.0104 | 0.0077 | 0.61 |
| B a | 0.7010 | 0.2049 | 0.1995 | 0.0061 | 0.0073 | 0.0101 | 0.0079 | 0.62 |
| O a | 0.3497 | 0.6750 | 0.0787 | 0.0051 | 0.0084 | 0.0189 | 0.0108 | 0.85 |
| O a | 0.8452 | 0.2622 | 0.0870 | 0.0064 | 0.0136 | 0.0276 | 0.0159 | 1.25 |
| O a | 0.2267 | 0.3515 | 0.0743 | 0.0062 | 0.0084 | 0.0178 | 0.0108 | 0.85 |
| O a | 0.6427 | 0.8602 | 0.1249 | 0.0054 | 0.0118 | 0.0273 | 0.0148 | 1.17 |
| O a | 0.0981 | 0.7339 | 0.8565 | 0.0056 | 0.0087 | 0.0219 | 0.0121 | 0.95 |
| O a | 0.2108 | 0.0441 | 0.8293 | 0.0053 | 0.0082 | 0.0153 | 0.0096 | 0.76 |
| O a | 0.8324 | 0.0337 | 0.6691 | 0.0054 | 0.0102 | 0.0202 | 0.0119 | 0.94 |
| O a | 0.0268 | 0.3022 | 0.6851 | 0.0060 | 0.0107 | 0.0143 | 0.0103 | 0.82 |
| O a | 0.5647 | 0.8605 | 0.6771 | 0.0054 | 0.0062 | 0.0157 | 0.0091 | 0.72 |
| O a | 0.7106 | 0.6668 | 0.8819 | 0.0058 | 0.0076 | 0.0212 | 0.0115 | 0.91 |
| O a | 0.2879 | 0.5284 | 0.6911 | 0.0061 | 0.0087 | 0.0174 | 0.0107 | 0.85 |
| O a | 0.5599 | 0.1656 | 0.8553 | 0.0055 | 0.0066 | 0.0141 | 0.0087 | 0.69 |
| O a | 0.8815 | 0.7081 | 0.5824 | 0.0049 | 0.0088 | 0.0114 | 0.0083 | 0.66 |
| O a | 0.3529 | 0.2275 | 0.5817 | 0.0064 | 0.0079 | 0.0153 | 0.0099 | 0.78 |
| O a | 0.2178 | 0.8320 | 0.5467 | 0.0062 | 0.0098 | 0.0198 | 0.0119 | 0.94 |
| O a | 0.6790 | 0.3405 | 0.5814 | 0.0053 | 0.0097 | 0.0208 | 0.0119 | 0.94 |
| O a | 0.8411 | 0.5619 | 0.1865 | 0.0057 | 0.0067 | 0.0181 | 0.0102 | 0.80 |
| O a | 0.5290 | 0.2707 | 0.1783 | 0.0063 | 0.0130 | 0.0197 | 0.0130 | 1.03 |
| O a | 0.6577 | 0.6996 | 0.4086 | 0.0058 | 0.0080 | 0.0153 | 0.0097 | 0.77 |
| O a | 0.1771 | 0.5558 | 0.3574 | 0.0053 | 0.0076 | 0.0132 | 0.0087 | 0.69 |
| O a | 0.2516 | 0.0329 | 0.1749 | 0.0051 | 0.0104 | 0.0160 | 0.0105 | 0.83 |
| O a | 0.7270 | 0.0655 | 0.3418 | 0.0058 | 0.0072 | 0.0134 | 0.0088 | 0.69 |
| O a | 0.0383 | 0.8178 | 0.1805 | 0.0066 | 0.0073 | 0.0124 | 0.0088 | 0.69 |
| O a | 0.0558 | 0.2273 | 0.3501 | 0.0048 | 0.0073 | 0.0168 | 0.0096 | 0.76 |
| Sb a | 0.9386 | 0.4858 | 0.9526 | 0.0053 | 0.0061 | 0.0067 | 0.0060 | 0.48 |
| Sb a | 0.4630 | 0.4048 | 0.9473 | 0.0053 | 0.0064 | 0.0081 | 0.0066 | 0.52 |
| Sb a | 0.9729 | 0.9636 | 0.9367 | 0.0053 | 0.0067 | 0.0093 | 0.0071 | 0.56 |
| Sb a | 0.4167 | 0.4594 | 0.4603 | 0.0050 | 0.0066 | 0.0104 | 0.0073 | 0.58 |
| Sb a | 0.5019 | 0.9520 | 0.4388 | 0.0053 | 0.0062 | 0.0069 | 0.0061 | 0.49 |
| Lu a | 0.4577 | 0.9124 | 0.9611 | 0.0048 | 0.0051 | 0.0070 | 0.0056 | 0.44 |
| Lu a | 0.9979 | 0.9572 | 0.4168 | 0.0055 | 0.0060 | 0.0065 | 0.0060 | 0.47 |
| Lu a | 0.9136 | 0.4663 | 0.4650 | 0.0046 | 0.0051 | 0.0062 | 0.0053 | 0.42 |

| T (K) | Mean U of B | Mean U of O | Mean U of Sb | Mean U of Lu |
| --- | --- | --- | --- | --- |
| 0 | 0.0029 | 0.0036 | 0.0012 | 0.0010 |
| 100 | 0.0038 | 0.0050 | 0.0025 | 0.0021 |
| 200 | 0.0055 | 0.0077 | 0.0045 | 0.0038 |
| 300 | 0.0074 | 0.0107 | 0.0066 | 0.0056 |
| 400 | 0.0093 | 0.0139 | 0.0088 | 0.0075 |
| 600 | 0.0133 | 0.0203 | 0.0131 | 0.0112 |
| 900 | 0.0195 | 0.0302 | 0.0196 | 0.0167 |

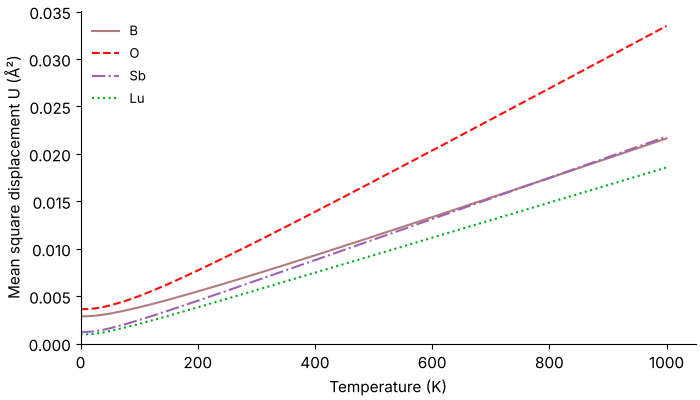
The harmonic mean square displacement along one direction in S26, averaged over directions and over each element's atoms. What remains at 0 K is zero-point motion.

#### The strongest X-ray line, worked through

For 0 0 2, d = 3.8334 Å, so 2θ = 23.18° and sin θ/λ = 0.1304 per Å. Each element's sum is over its atoms in the calculated cell of 40, and holds their phases and thermal factors.

| Element | f (electrons) | Sum, real part | Imaginary part |
| --- | --- | --- | --- |
| B | 3.60 | −6.494 | 4.424 |
| O | 6.79 | −2.557 | 5.143 |
| Sb | 45.31 | 3.880 | −3.040 |
| Lu | 64.76 | 2.273 | −1.748 |

Adding f times each sum gives |F| = 346.1 electrons. The line's strength is |F|² times the number of equivalent reflections, 2, times the Lorentz and polarisation factor (1 + cos²2θ)/(sin²θ·cos θ) = 46.6. Neutrons have the same form without the factor 1 + cos²2θ.

#### Lines

From 2θ = 3.1° to 70°, 272 distinct reflections reach 1% of the strongest for X-rays or for neutrons. These are the 150 strongest. Reflections that overlap are listed apart.

| h k l | d (Å) | 2θ (°) | Equivalents | X-ray F (electrons) | X-ray strength (strongest = 100) | Neutron F (fm) | Neutron strength (strongest = 100) |
| --- | --- | --- | --- | --- | --- | --- | --- |
| 0 1 0 | 7.5451 | 11.72 | 2 | 32.9 | 3.7 | 8.4 | 3.6 |
| 1 0 0 | 7.4662 | 11.84 | 2 | 25.7 | 2.2 | 8.2 | 3.3 |
| 1 0 1 | 6.1366 | 14.42 | 2 | 67.1 | 10.0 | 12.4 | 5.1 |
| 1 1 0 | 6.0991 | 14.51 | 2 | 24.1 | 1.3 | 13.1 | 5.7 |
| 1 0 −1 | 4.8031 | 18.46 | 2 | 61.1 | 5.0 | 10.9 | 2.5 |
| 1 2 1 | 3.9406 | 22.55 | 2 | 87.4 | 6.8 | 10.3 | 1.5 |
| 2 1 1 | 3.9311 | 22.60 | 2 | 70.2 | 4.3 | 1.3 | 0.0 |
| 0 0 2 | 3.8334 | 23.18 | 2 | 346.1 | 100.0 | 26.3 | 9.2 |
| 0 2 0 | 3.7726 | 23.56 | 2 | 332.5 | 89.2 | 27.4 | 9.6 |
| 0 1 2 | 3.7679 | 23.59 | 2 | 83.5 | 5.6 | 24.8 | 7.9 |
| 1 2 0 | 3.7541 | 23.68 | 2 | 98.4 | 7.7 | 19.1 | 4.6 |
| 2 0 0 | 3.7331 | 23.82 | 2 | 316.1 | 78.8 | 30.6 | 11.8 |
| 2 1 0 | 3.7248 | 23.87 | 2 | 134.4 | 14.2 | 34.0 | 14.5 |
| 2 1 2 | 3.3083 | 26.93 | 2 | 83.4 | 4.2 | 26.5 | 7.0 |
| 1 2 2 | 3.2994 | 27.00 | 2 | 78.3 | 3.7 | 26.4 | 6.9 |
| 1 −2 0 | 3.0795 | 28.97 | 2 | 85.6 | 3.8 | 3.5 | 0.1 |
| 2 0 2 | 3.0683 | 29.08 | 2 | 430.5 | 95.9 | 107.8 | 100.0 |
| 2 −1 0 | 3.0633 | 29.13 | 2 | 135.6 | 9.5 | 15.1 | 2.0 |
| 2 2 0 | 3.0496 | 29.26 | 2 | 402.5 | 82.7 | 105.2 | 94.0 |
| 0 2 2 | 3.0435 | 29.32 | 2 | 419.4 | 89.5 | 107.7 | 98.1 |
| 2 2 2 | 2.9929 | 29.83 | 2 | 266.5 | 34.8 | 74.5 | 45.5 |
| 2 1 −1 | 2.9687 | 30.08 | 2 | 107.3 | 5.5 | 7.1 | 0.4 |
| −2 1 1 | 2.7443 | 32.60 | 2 | 93.1 | 3.5 | 10.7 | 0.8 |
| 1 3 1 | 2.7115 | 33.01 | 2 | 39.7 | 0.6 | 33.7 | 7.7 |
| 3 1 1 | 2.6979 | 33.18 | 2 | 52.8 | 1.1 | 53.1 | 19.0 |
| 0 3 1 | 2.5621 | 34.99 | 2 | 49.8 | 0.9 | 30.1 | 5.5 |
| 2 3 1 | 2.5354 | 35.37 | 2 | 101.2 | 3.5 | 35.0 | 7.3 |
| 1 3 2 | 2.5327 | 35.41 | 2 | 55.4 | 1.0 | 38.5 | 8.8 |
| −1 2 2 | 2.5005 | 35.88 | 2 | 57.9 | 1.1 | 22.5 | 2.9 |
| 2 3 2 | 2.4467 | 36.70 | 2 | 30.9 | 0.3 | 28.9 | 4.7 |
| 3 2 2 | 2.4449 | 36.73 | 2 | 34.4 | 0.4 | 32.2 | 5.8 |
| 0 2 −2 | 2.4349 | 36.88 | 2 | 309.0 | 29.5 | 26.0 | 3.7 |
| 2 0 −2 | 2.4015 | 37.42 | 2 | 286.6 | 24.6 | 32.3 | 5.6 |
| 2 −2 0 | 2.3802 | 37.76 | 2 | 288.6 | 24.4 | 32.3 | 5.5 |
| 2 3 0 | 2.3695 | 37.94 | 2 | 53.2 | 0.8 | 36.1 | 6.8 |
| 3 0 2 | 2.3628 | 38.05 | 2 | 27.5 | 0.2 | 33.3 | 5.8 |
| 3 2 0 | 2.3572 | 38.15 | 2 | 53.4 | 0.8 | 34.0 | 6.0 |
| 1 2 −2 | 2.3178 | 38.82 | 2 | 105.1 | 3.0 | 21.2 | 2.3 |
| 2 1 −2 | 2.3009 | 39.12 | 2 | 127.5 | 4.4 | 12.1 | 0.7 |
| −2 1 2 | 2.2761 | 39.56 | 2 | 147.0 | 5.7 | 20.7 | 2.1 |
| 1 −1 3 | 2.2656 | 39.75 | 2 | 70.6 | 1.3 | 87.2 | 36.7 |
| 1 3 −1 | 2.2454 | 40.13 | 2 | 74.7 | 1.4 | 80.5 | 30.7 |
| −1 1 3 | 2.2380 | 40.27 | 2 | 89.1 | 2.0 | 85.6 | 34.5 |
| 3 1 −1 | 2.2198 | 40.61 | 2 | 57.2 | 0.8 | 76.4 | 27.1 |
| 3 −1 1 | 2.2124 | 40.75 | 2 | 96.7 | 2.3 | 83.8 | 32.4 |
| −1 3 1 | 2.2111 | 40.78 | 2 | 55.4 | 0.8 | 76.2 | 26.8 |
| 3 1 3 | 2.1930 | 41.13 | 2 | 58.5 | 0.8 | 46.5 | 9.8 |
| 1 3 3 | 2.1833 | 41.32 | 2 | 55.5 | 0.7 | 50.3 | 11.4 |
| 2 3 3 | 2.1690 | 41.60 | 2 | 8.4 | 0.0 | 40.0 | 7.1 |
| 3 3 2 | 2.1613 | 41.76 | 2 | 47.0 | 0.5 | 42.7 | 8.1 |
| 2 3 −1 | 2.0642 | 43.82 | 2 | 132.3 | 3.7 | 38.6 | 6.0 |
| 3 0 3 | 2.0455 | 44.24 | 2 | 77.7 | 1.2 | 29.0 | 3.4 |
| 2 2 −2 | 2.0433 | 44.29 | 2 | 304.9 | 19.1 | 47.8 | 9.1 |
| −1 3 2 | 2.0361 | 44.46 | 2 | 69.8 | 1.0 | 27.9 | 3.1 |
| 2 −2 2 | 2.0356 | 44.47 | 2 | 334.4 | 22.8 | 55.7 | 12.3 |
| 1 4 1 | 2.0296 | 44.61 | 2 | 117.6 | 2.8 | 31.1 | 3.8 |
| 4 1 1 | 2.0164 | 44.92 | 2 | 129.8 | 3.4 | 24.8 | 2.4 |
| −2 2 2 | 2.0089 | 45.09 | 2 | 298.2 | 17.6 | 51.6 | 10.3 |
| 2 2 4 | 1.9926 | 45.48 | 2 | 369.6 | 26.5 | 109.9 | 46.0 |
| 2 4 1 | 1.9854 | 45.66 | 2 | 106.3 | 2.2 | 34.8 | 4.6 |
| 1 4 2 | 1.9801 | 45.79 | 2 | 125.0 | 3.0 | 15.1 | 0.9 |
| 4 1 2 | 1.9772 | 45.86 | 2 | 145.8 | 4.0 | 17.5 | 1.2 |
| 2 4 2 | 1.9703 | 46.03 | 2 | 307.4 | 17.8 | 79.8 | 23.7 |
| 4 2 2 | 1.9656 | 46.15 | 2 | 308.4 | 17.8 | 85.5 | 27.2 |
| 1 4 0 | 1.9444 | 46.68 | 2 | 149.4 | 4.1 | 38.2 | 5.3 |
| 4 1 0 | 1.9241 | 47.20 | 2 | 176.0 | 5.5 | 31.5 | 3.5 |
| 0 0 4 | 1.9167 | 47.39 | 2 | 319.1 | 18.0 | 81.4 | 23.5 |
| 2 0 4 | 1.9008 | 47.81 | 2 | 348.7 | 21.0 | 51.7 | 9.3 |
| 0 4 0 | 1.8863 | 48.20 | 2 | 273.4 | 12.7 | 57.4 | 11.3 |
| 2 −3 0 | 1.8845 | 48.25 | 2 | 149.8 | 3.8 | 29.9 | 3.1 |
| 0 2 4 | 1.8839 | 48.27 | 2 | 311.4 | 16.4 | 40.1 | 5.5 |
| 2 4 0 | 1.8770 | 48.46 | 2 | 285.6 | 13.7 | 44.9 | 6.9 |
| 4 0 0 | 1.8666 | 48.75 | 2 | 244.3 | 9.9 | 57.0 | 11.0 |
| −2 1 3 | 1.8657 | 48.77 | 2 | 141.8 | 3.3 | 36.8 | 4.6 |
| 4 0 2 | 1.8637 | 48.83 | 2 | 290.0 | 13.9 | 51.1 | 8.8 |
| 4 2 0 | 1.8624 | 48.86 | 2 | 246.3 | 10.0 | 33.1 | 3.7 |
| 0 4 2 | 1.8621 | 48.87 | 2 | 292.8 | 14.1 | 56.0 | 10.6 |
| 3 4 2 | 1.8380 | 49.55 | 2 | 127.6 | 2.6 | 34.8 | 4.0 |
| 4 3 2 | 1.8349 | 49.64 | 2 | 107.0 | 1.8 | 30.5 | 3.1 |
| 2 1 −3 | 1.8308 | 49.76 | 2 | 148.2 | 3.5 | 35.6 | 4.1 |
| 4 1 3 | 1.8267 | 49.88 | 2 | 105.4 | 1.7 | 31.6 | 3.2 |
| 1 4 3 | 1.8216 | 50.03 | 2 | 120.0 | 2.2 | 36.3 | 4.3 |
| 4 3 1 | 1.8188 | 50.12 | 2 | 145.5 | 3.3 | 30.8 | 3.1 |
| 4 3 3 | 1.7522 | 52.16 | 2 | 114.2 | 1.9 | 36.5 | 4.0 |
| 3 2 −2 | 1.7441 | 52.42 | 2 | 85.2 | 1.0 | 35.3 | 3.7 |
| 1 −4 0 | 1.7317 | 52.83 | 2 | 158.7 | 3.5 | 46.6 | 6.4 |
| −2 3 2 | 1.7208 | 53.18 | 2 | 168.3 | 3.8 | 29.9 | 2.6 |
| 4 −1 0 | 1.7173 | 53.30 | 2 | 195.0 | 5.1 | 42.2 | 5.2 |
| 0 3 4 | 1.7169 | 53.31 | 2 | 133.4 | 2.4 | 42.5 | 5.3 |
| 4 3 0 | 1.7108 | 53.52 | 2 | 163.7 | 3.6 | 46.9 | 6.4 |
| 4 −1 2 | 1.6780 | 54.65 | 2 | 167.5 | 3.6 | 35.3 | 3.5 |
| 4 2 4 | 1.6542 | 55.51 | 2 | 272.4 | 9.1 | 10.8 | 0.3 |
| 2 4 4 | 1.6497 | 55.67 | 2 | 249.7 | 7.6 | 15.1 | 0.6 |
| 4 4 2 | 1.6433 | 55.91 | 2 | 242.0 | 7.1 | 33.3 | 3.0 |
| 1 −4 1 | 1.6386 | 56.08 | 2 | 110.3 | 1.5 | 45.2 | 5.5 |
| 4 1 4 | 1.6274 | 56.50 | 2 | 127.0 | 1.9 | 43.9 | 5.1 |
| −4 1 1 | 1.6178 | 56.87 | 2 | 153.6 | 2.8 | 55.6 | 8.1 |
| 5 2 2 | 1.6090 | 57.21 | 2 | 56.1 | 0.4 | 36.8 | 3.5 |
| 5 2 1 | 1.5964 | 57.70 | 2 | 77.8 | 0.7 | 37.6 | 3.6 |
| 1 3 −3 | 1.5876 | 58.05 | 2 | 49.2 | 0.3 | 58.6 | 8.8 |
| 1 −3 3 | 1.5849 | 58.16 | 2 | 36.3 | 0.1 | 59.7 | 9.0 |
| 0 2 −4 | 1.5749 | 58.56 | 2 | 268.9 | 7.9 | 24.3 | 1.5 |
| 3 1 −3 | 1.5721 | 58.68 | 2 | 44.8 | 0.2 | 59.0 | 8.7 |
| 0 4 −2 | 1.5621 | 59.09 | 2 | 247.9 | 6.6 | 28.4 | 2.0 |
| −3 1 3 | 1.5602 | 59.17 | 2 | 22.0 | 0.1 | 50.1 | 6.2 |
| 2 0 −4 | 1.5596 | 59.20 | 2 | 218.5 | 5.1 | 5.7 | 0.1 |
| 3 −3 1 | 1.5584 | 59.24 | 2 | 15.2 | 0.0 | 46.2 | 5.3 |
| 2 5 3 | 1.5549 | 59.39 | 2 | 59.7 | 0.4 | 36.3 | 3.2 |
| 5 2 3 | 1.5539 | 59.44 | 2 | 77.5 | 0.6 | 38.1 | 3.6 |
| 3 1 5 | 1.5531 | 59.47 | 2 | 44.1 | 0.2 | 35.2 | 3.0 |
| −3 3 1 | 1.5493 | 59.63 | 2 | 52.9 | 0.3 | 56.2 | 7.7 |
| 2 −4 0 | 1.5398 | 60.04 | 2 | 206.0 | 4.4 | 3.9 | 0.0 |
| 4 0 −2 | 1.5389 | 60.07 | 2 | 176.8 | 3.2 | 5.4 | 0.1 |
| 4 0 4 | 1.5341 | 60.28 | 2 | 271.0 | 7.5 | 67.1 | 10.8 |
| 4 −2 0 | 1.5316 | 60.39 | 2 | 189.6 | 3.7 | 16.9 | 0.7 |
| 5 1 3 | 1.5297 | 60.47 | 2 | 7.6 | 0.0 | 53.8 | 6.9 |
| 1 5 3 | 1.5284 | 60.53 | 2 | 39.9 | 0.2 | 42.5 | 4.3 |
| 5 3 1 | 1.5259 | 60.64 | 2 | 44.4 | 0.2 | 42.9 | 4.4 |
| 4 4 0 | 1.5248 | 60.69 | 2 | 180.5 | 3.3 | 48.1 | 5.5 |
| 0 5 2 | 1.5227 | 60.78 | 2 | 116.3 | 1.4 | 35.0 | 2.9 |
| 0 4 4 | 1.5217 | 60.82 | 2 | 240.0 | 5.8 | 59.5 | 8.4 |
| 5 2 0 | 1.5205 | 60.87 | 2 | 69.6 | 0.5 | 39.5 | 3.7 |
| 5 3 3 | 1.5143 | 61.15 | 2 | 50.5 | 0.3 | 46.4 | 5.1 |
| 2 1 −4 | 1.5045 | 61.59 | 2 | 144.7 | 2.0 | 40.5 | 3.8 |
| 2 −2 4 | 1.5037 | 61.63 | 2 | 273.0 | 7.3 | 64.7 | 9.7 |
| 1 −4 2 | 1.4983 | 61.88 | 2 | 164.5 | 2.6 | 50.7 | 6.0 |
| 2 4 −2 | 1.4971 | 61.93 | 2 | 207.2 | 4.1 | 45.1 | 4.7 |
| 4 4 4 | 1.4964 | 61.96 | 2 | 272.0 | 7.1 | 85.0 | 16.7 |
| 2 3 −3 | 1.4909 | 62.22 | 2 | 130.0 | 1.6 | 36.0 | 3.0 |
| 4 2 −2 | 1.4843 | 62.52 | 2 | 178.0 | 3.0 | 47.3 | 5.1 |
| −2 2 4 | 1.4822 | 62.62 | 2 | 201.2 | 3.8 | 51.4 | 6.0 |
| 4 −2 2 | 1.4784 | 62.80 | 2 | 208.8 | 4.1 | 42.5 | 4.1 |
| −4 1 2 | 1.4758 | 62.93 | 2 | 200.2 | 3.7 | 56.2 | 7.1 |
| −2 4 2 | 1.4701 | 63.20 | 2 | 187.1 | 3.2 | 41.1 | 3.8 |
| 1 −1 5 | 1.4659 | 63.40 | 2 | 43.3 | 0.2 | 64.7 | 9.3 |
| −1 1 5 | 1.4533 | 64.02 | 2 | 29.5 | 0.1 | 51.5 | 5.8 |
| 5 2 4 | 1.4493 | 64.21 | 2 | 35.6 | 0.1 | 42.6 | 4.0 |
| 1 5 −1 | 1.4474 | 64.31 | 2 | 33.4 | 0.1 | 47.4 | 4.9 |
| 2 5 4 | 1.4465 | 64.35 | 2 | 76.1 | 0.5 | 50.0 | 5.5 |
| 4 5 2 | 1.4453 | 64.41 | 2 | 105.6 | 1.0 | 63.5 | 8.8 |
| 5 4 2 | 1.4427 | 64.54 | 2 | 117.9 | 1.2 | 61.9 | 8.3 |
| 5 1 −1 | 1.4293 | 65.22 | 2 | 39.0 | 0.1 | 36.9 | 2.9 |
| 1 5 4 | 1.4131 | 66.07 | 2 | 44.2 | 0.2 | 38.3 | 3.1 |
| 2 2 −4 | 1.4036 | 66.57 | 2 | 255.0 | 5.4 | 136.9 | 39.0 |
| 2 −4 2 | 1.3908 | 67.26 | 2 | 254.5 | 5.2 | 125.6 | 32.4 |
| 2 2 6 | 1.3760 | 68.09 | 2 | 280.6 | 6.2 | 74.6 | 11.2 |
| −4 2 2 | 1.3721 | 68.30 | 2 | 183.2 | 2.6 | 106.8 | 23.0 |
| 2 1 6 | 1.3631 | 68.82 | 2 | 40.2 | 0.1 | 39.2 | 3.1 |
| 3 −1 5 | 1.3581 | 69.11 | 2 | 37.4 | 0.1 | 61.0 | 7.4 |
| 3 2 6 | 1.3481 | 69.69 | 2 | 19.5 | 0.0 | 39.9 | 3.1 |

### Limits

Texture, absorption, anomalous scattering and diffuse scattering are left out. Neutrons are strongly absorbed by natural B, and that absorption is left out. No separate long-range electric term is added to the phonons, so the splitting of longitudinal from transverse optical modes is missing at Γ and rough near it.

## Local structure and the atoms' vibrations of polymorph S26

The phonons here are calculated in the learned interatomic potential that was used for the structure search.

Total scattering and X-ray absorption fine structure see distances between atoms, blurred by vibration. Neighbours tend to move together, so the blur is less than their separate motions would give. For two atoms joined by the unit vector d, the mean square relative displacement is σ² = d·U₁·d + d·U₂·d − 2⟨(d·u₁)(d·u₂)⟩, where U is an atom's own mean square displacement and the last term is summed over all the phonons with their phases.

### Polymorph S26

The phonons are the learned potential's, from a supercell of 3200 atoms and a mesh of 8×8×8 wave vectors. Distances are those of its static structure, with no thermal expansion.

#### Near contacts

Each row is a set of contacts that symmetry makes equal, in the first shell of its two elements. Two elements are listed if their shortest distance is within 1.25 times the larger of their nearest-neighbour distances. A shell ends at the widest gap in their distances that begins within 1.35 times the shortest. σ² is in Å². The last column is the share of the two atoms' separate motion at 300 K that their moving together removes.

| Pair | Length (Å) | In the primitive cell | σ² at 20 K | σ² at 100 K | σ² at 200 K | σ² at 300 K | σ² at 450 K | σ² at 600 K | Correlation |
| --- | --- | --- | --- | --- | --- | --- | --- | --- | --- |
| B–O | 1.329 | 1 | 0.0019 | 0.0019 | 0.0019 | 0.0019 | 0.0020 | 0.0022 | 83% |
| B–O | 1.332 | 1 | 0.0020 | 0.0020 | 0.0020 | 0.0020 | 0.0021 | 0.0022 | 86% |
| B–O | 1.335 | 1 | 0.0020 | 0.0020 | 0.0020 | 0.0020 | 0.0021 | 0.0023 | 82% |
| B–O | 1.336 | 1 | 0.0020 | 0.0020 | 0.0020 | 0.0020 | 0.0021 | 0.0022 | 84% |
| B–O | 1.340 | 1 | 0.0020 | 0.0020 | 0.0020 | 0.0020 | 0.0021 | 0.0022 | 81% |
| B–O | 1.354 | 1 | 0.0021 | 0.0021 | 0.0021 | 0.0022 | 0.0023 | 0.0025 | 83% |
| B–O | 1.355 | 1 | 0.0021 | 0.0021 | 0.0021 | 0.0021 | 0.0022 | 0.0024 | 84% |
| B–O | 1.356 | 1 | 0.0021 | 0.0021 | 0.0021 | 0.0021 | 0.0022 | 0.0024 | 87% |
| B–O | 1.363 | 1 | 0.0021 | 0.0021 | 0.0022 | 0.0022 | 0.0024 | 0.0026 | 81% |
| B–O | 1.363 | 1 | 0.0021 | 0.0021 | 0.0021 | 0.0022 | 0.0023 | 0.0025 | 89% |
| B–O | 1.368 | 1 | 0.0021 | 0.0021 | 0.0022 | 0.0022 | 0.0023 | 0.0025 | 80% |
| B–O | 1.384 | 1 | 0.0022 | 0.0022 | 0.0022 | 0.0023 | 0.0024 | 0.0026 | 82% |
| B–O | 1.387 | 1 | 0.0022 | 0.0022 | 0.0023 | 0.0023 | 0.0024 | 0.0027 | 83% |
| B–O | 1.387 | 1 | 0.0022 | 0.0022 | 0.0022 | 0.0023 | 0.0024 | 0.0026 | 85% |
| B–O | 1.389 | 1 | 0.0022 | 0.0023 | 0.0023 | 0.0023 | 0.0025 | 0.0027 | 81% |
| B–O | 1.391 | 1 | 0.0023 | 0.0023 | 0.0023 | 0.0024 | 0.0025 | 0.0028 | 83% |
| B–O | 1.392 | 1 | 0.0023 | 0.0023 | 0.0023 | 0.0024 | 0.0025 | 0.0027 | 81% |
| B–O | 1.397 | 1 | 0.0023 | 0.0023 | 0.0024 | 0.0024 | 0.0026 | 0.0028 | 84% |
| B–O | 1.398 | 1 | 0.0023 | 0.0024 | 0.0024 | 0.0025 | 0.0026 | 0.0029 | 80% |
| B–O | 1.400 | 1 | 0.0023 | 0.0023 | 0.0023 | 0.0024 | 0.0026 | 0.0028 | 82% |
| B–O | 1.400 | 1 | 0.0024 | 0.0024 | 0.0024 | 0.0025 | 0.0027 | 0.0030 | 82% |
| B–O | 1.402 | 1 | 0.0023 | 0.0023 | 0.0024 | 0.0024 | 0.0026 | 0.0028 | 81% |
| B–O | 1.412 | 1 | 0.0024 | 0.0024 | 0.0024 | 0.0025 | 0.0027 | 0.0030 | 77% |
| B–O | 1.431 | 1 | 0.0026 | 0.0026 | 0.0026 | 0.0027 | 0.0029 | 0.0033 | 77% |
| Sb–O | 1.957 | 1 | 0.0019 | 0.0020 | 0.0021 | 0.0024 | 0.0029 | 0.0036 | 82% |
| Sb–O | 1.974 | 1 | 0.0020 | 0.0020 | 0.0022 | 0.0025 | 0.0031 | 0.0038 | 80% |
| Sb–O | 1.988 | 1 | 0.0020 | 0.0020 | 0.0022 | 0.0026 | 0.0033 | 0.0040 | 77% |
| Sb–O | 1.993 | 1 | 0.0021 | 0.0021 | 0.0023 | 0.0026 | 0.0033 | 0.0040 | 80% |
| Sb–O | 2.026 | 1 | 0.0021 | 0.0022 | 0.0025 | 0.0029 | 0.0038 | 0.0047 | 74% |
| Sb–O | 2.026 | 1 | 0.0022 | 0.0023 | 0.0026 | 0.0031 | 0.0040 | 0.0050 | 77% |
| Sb–O | 2.027 | 1 | 0.0023 | 0.0024 | 0.0029 | 0.0035 | 0.0047 | 0.0059 | 73% |
| Sb–O | 2.029 | 1 | 0.0022 | 0.0023 | 0.0026 | 0.0031 | 0.0040 | 0.0050 | 75% |
| Sb–O | 2.042 | 1 | 0.0023 | 0.0024 | 0.0027 | 0.0032 | 0.0041 | 0.0052 | 80% |
| Sb–O | 2.047 | 1 | 0.0023 | 0.0024 | 0.0027 | 0.0032 | 0.0041 | 0.0051 | 73% |
| Sb–O | 2.049 | 1 | 0.0023 | 0.0024 | 0.0028 | 0.0033 | 0.0043 | 0.0054 | 76% |
| Sb–O | 2.073 | 1 | 0.0026 | 0.0027 | 0.0033 | 0.0040 | 0.0053 | 0.0068 | 71% |
| Sb–O | 2.085 | 1 | 0.0026 | 0.0027 | 0.0032 | 0.0040 | 0.0053 | 0.0067 | 71% |
| Sb–O | 2.101 | 1 | 0.0029 | 0.0033 | 0.0044 | 0.0056 | 0.0078 | 0.0100 | 69% |
| Sb–O | 2.104 | 1 | 0.0030 | 0.0034 | 0.0044 | 0.0057 | 0.0079 | 0.0101 | 63% |
| Lu–O | 2.153 | 1 | 0.0027 | 0.0028 | 0.0032 | 0.0040 | 0.0053 | 0.0067 | 72% |
| Lu–O | 2.163 | 1 | 0.0026 | 0.0027 | 0.0032 | 0.0040 | 0.0054 | 0.0069 | 73% |
| Lu–O | 2.173 | 1 | 0.0027 | 0.0028 | 0.0033 | 0.0041 | 0.0055 | 0.0070 | 69% |
| Lu–O | 2.178 | 1 | 0.0026 | 0.0027 | 0.0032 | 0.0040 | 0.0054 | 0.0069 | 66% |
| Lu–O | 2.196 | 1 | 0.0029 | 0.0032 | 0.0041 | 0.0052 | 0.0072 | 0.0092 | 63% |
| Lu–O | 2.213 | 1 | 0.0029 | 0.0032 | 0.0041 | 0.0053 | 0.0073 | 0.0093 | 57% |
| Lu–O | 2.225 | 1 | 0.0025 | 0.0027 | 0.0033 | 0.0042 | 0.0056 | 0.0072 | 59% |
| Lu–O | 2.230 | 1 | 0.0027 | 0.0030 | 0.0038 | 0.0049 | 0.0067 | 0.0086 | 54% |
| Lu–O | 2.242 | 1 | 0.0028 | 0.0030 | 0.0036 | 0.0046 | 0.0062 | 0.0079 | 67% |
| Lu–O | 2.274 | 1 | 0.0027 | 0.0030 | 0.0037 | 0.0047 | 0.0064 | 0.0083 | 61% |
| Lu–O | 2.304 | 1 | 0.0026 | 0.0029 | 0.0037 | 0.0048 | 0.0065 | 0.0084 | 61% |
| Lu–O | 2.308 | 1 | 0.0029 | 0.0032 | 0.0042 | 0.0054 | 0.0074 | 0.0096 | 58% |
| Lu–O | 2.342 | 1 | 0.0028 | 0.0032 | 0.0041 | 0.0053 | 0.0073 | 0.0094 | 50% |
| Lu–O | 2.346 | 1 | 0.0036 | 0.0041 | 0.0055 | 0.0073 | 0.0102 | 0.0133 | 43% |
| Lu–O | 2.366 | 1 | 0.0040 | 0.0046 | 0.0064 | 0.0087 | 0.0123 | 0.0161 | 43% |
| Lu–O | 2.371 | 1 | 0.0031 | 0.0036 | 0.0050 | 0.0066 | 0.0092 | 0.0119 | 54% |
| Lu–O | 2.384 | 1 | 0.0033 | 0.0040 | 0.0056 | 0.0075 | 0.0105 | 0.0137 | 46% |
| Lu–O | 2.391 | 1 | 0.0032 | 0.0036 | 0.0048 | 0.0063 | 0.0088 | 0.0114 | 47% |
| Lu–O | 2.436 | 1 | 0.0039 | 0.0046 | 0.0063 | 0.0085 | 0.0121 | 0.0158 | 40% |
| Lu–O | 2.463 | 1 | 0.0041 | 0.0055 | 0.0085 | 0.0119 | 0.0171 | 0.0225 | 25% |
| Lu–O | 2.473 | 1 | 0.0044 | 0.0055 | 0.0081 | 0.0112 | 0.0161 | 0.0212 | 28% |

Where a shell is narrow, a measurement sees its thermal σ² and the static variance of its lengths added together. By kind, and split at any gap of over 0.2 Å, these are:

| Pair | Contacts in the primitive cell | Mean length (Å) | Static variance (Å²) | Thermal σ² at 20 K (Å²) | At 300 K | Range of lengths (Å) | Range of σ² at 300 K |
| --- | --- | --- | --- | --- | --- | --- | --- |
| B–O | 24 | 1.375 | 0.0008 | 0.0022 | 0.0023 | 1.329 to 1.431 | 0.0019 to 0.0027 |
| Sb–O | 15 | 2.035 | 0.0018 | 0.0023 | 0.0034 | 1.957 to 2.104 | 0.0024 to 0.0057 |
| Lu–O | 21 | 2.297 | 0.0099 | 0.0031 | 0.0061 | 2.153 to 2.473 | 0.0040 to 0.0119 |

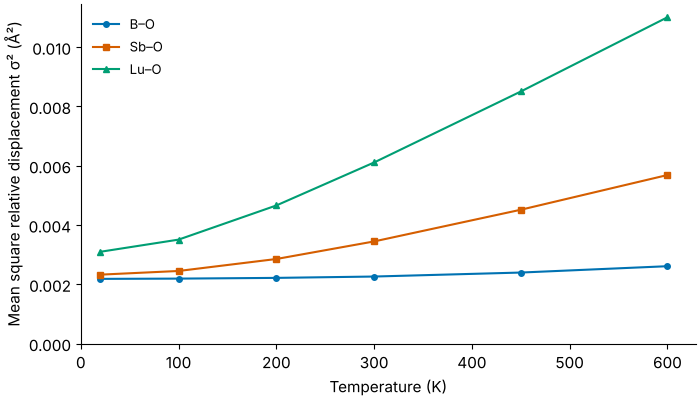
The mean σ² of each kind of near contact in S26. A stiff bond has a small value that rises slowly.

#### Pair distribution

Every pair within 13.5 Å adds a Gaussian of variance σ² at its distance. With ρᵢⱼ(r) the pairs of two elements per Å and per atom, each counted from both of its atoms, ρ the atoms per Å³ and w an element's weight, G(r) = Σ wᵢ·wⱼ·ρᵢⱼ(r)/(⟨w⟩²·r) − 4πr·ρ. Here ρ = 1/11.886. For X-rays w is taken as the atomic number, and for neutrons it is the natural element's scattering length in pymatgen's table. At 300 K, in 1/Å²:

| r (Å) | X-rays | neutrons |
| --- | --- | --- |
| 1.20 | −1.26 | −1.24 |
| 1.30 | −1.02 | 1.15 |
| 1.40 | −0.76 | 3.57 |
| 1.50 | −1.53 | −1.16 |
| 1.60 | −1.69 | −1.69 |
| 1.70 | −1.80 | −1.80 |
| 1.80 | −1.90 | −1.90 |
| 1.90 | −1.54 | −1.67 |
| 2.00 | 0.55 | −0.18 |
| 2.10 | 0.33 | −0.41 |
| 2.20 | 0.47 | −0.30 |
| 2.30 | 0.34 | 0.83 |
| 2.40 | −0.17 | 1.37 |
| 2.50 | −1.36 | −1.07 |
| 2.60 | −1.72 | −1.55 |
| 2.70 | −1.62 | −0.96 |
| 2.80 | −1.40 | −0.17 |
| 2.90 | −1.21 | 0.62 |
| 3.00 | −1.01 | 1.22 |
| 3.10 | −0.76 | 1.40 |
| 3.20 | −0.86 | 1.02 |
| 3.30 | −1.08 | 0.72 |
| 3.40 | −1.36 | 0.32 |
| 3.50 | −1.63 | −0.26 |
| 3.60 | −1.95 | −0.83 |
| 3.70 | −2.16 | −1.26 |
| 3.80 | −1.30 | −1.26 |
| 3.90 | 1.57 | −0.50 |
| 4.00 | 4.56 | 0.48 |
| 4.10 | 7.17 | 1.35 |
| 4.20 | 7.17 | 1.43 |
| 4.30 | 4.20 | 0.60 |
| 4.40 | 1.54 | 0.29 |
| 4.50 | 0.89 | 0.71 |
| 4.60 | 0.65 | 0.87 |
| 4.70 | −0.12 | 0.80 |
| 4.80 | −0.42 | 0.63 |
| 4.90 | −0.36 | 0.16 |
| 5.00 | −0.72 | −0.53 |
| 5.10 | −0.49 | −0.77 |
| 5.20 | −0.51 | −0.50 |
| 5.30 | −1.82 | −0.39 |
| 5.40 | −3.23 | −0.83 |
| 5.50 | −3.79 | −1.36 |
| 5.60 | −3.51 | −1.43 |
| 5.70 | −2.49 | −1.18 |
| 5.80 | −0.94 | −0.85 |
| 5.90 | 0.14 | −0.52 |
| 6.00 | 0.34 | −0.28 |
| 6.10 | 0.17 | −0.21 |
| 6.20 | 0.39 | −0.11 |
| 6.30 | 1.34 | 0.37 |
| 6.40 | 1.84 | 0.76 |
| 6.50 | 2.00 | 0.83 |
| 6.60 | 2.79 | 0.98 |
| 6.70 | 2.22 | 1.00 |
| 6.80 | 0.67 | 0.82 |
| 6.90 | −0.70 | 0.67 |
| 7.00 | −1.53 | 0.50 |
| 7.10 | −1.83 | 0.37 |
| 7.20 | −2.24 | 0.29 |
| 7.30 | −2.50 | 0.28 |
| 7.40 | −2.35 | 0.26 |
| 7.50 | −1.87 | 0.08 |
| 7.60 | −1.04 | −0.11 |
| 7.70 | 0.25 | −0.35 |
| 7.80 | 1.60 | −0.64 |
| 7.90 | 2.28 | −0.61 |
| 8.00 | 3.85 | 0.01 |

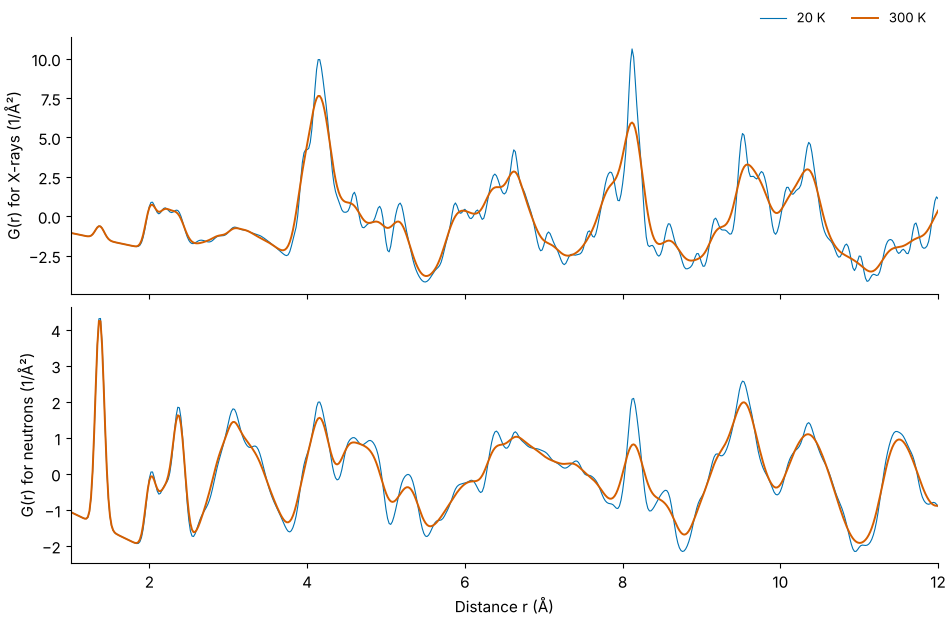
The reduced pair distribution function of S26 at 20 and 300 K, weighted for X-rays and for neutrons. The peaks' widths come from harmonic vibration alone, with no instrument's blur.

#### Kinetic energies and isotopes

An atom's kinetic energy K is half of its share of every mode's energy, and its mean force constant is its mass times its mean square angular frequency. K exceeds the classical 3kT/2 by an amount that, when hot, goes as the force constant over the mass, so among one element's sites the stiffest draws the heavy isotopes most. Modes too soft to count elsewhere are given their classical energy here. For a nominal isotope one unit heavier than the element's mean mass m, whether or not it has one, ln β = (K/kT − 3/2)/(m + 1), to first order in the mass. For the first site below at 300 K that is (89.790/25.852 − 1.5)/(10.81 + 1) = 167.08×10⁻³. Between two phases at equilibrium the difference of their 1000 ln β is the vibrational part of the fractionation, per thousand. In the heaviest elements the nucleus's size matters more.

| Element | Atoms | Nearest neighbour (Å) | K at 20 K (meV) | K at 300 K | K at 600 K | Force constant (N/m) | 1000 ln β at 300 K | At 600 K |
| --- | --- | --- | --- | --- | --- | --- | --- | --- |
| B | 1 | 1.336 | 84.009 | 89.790 | 110.191 | 635 | 167.08 | 53.45 |
| B | 1 | 1.340 | 83.067 | 89.000 | 109.650 | 624 | 164.49 | 52.56 |
| B | 1 | 1.332 | 82.755 | 88.487 | 109.136 | 611 | 162.81 | 51.72 |
| B | 1 | 1.354 | 82.762 | 88.492 | 109.072 | 609 | 162.83 | 51.61 |
| B | 1 | 1.355 | 84.272 | 89.860 | 110.139 | 632 | 167.31 | 53.36 |
| B | 1 | 1.335 | 83.896 | 89.494 | 109.853 | 626 | 166.11 | 52.89 |
| B | 1 | 1.329 | 85.358 | 91.161 | 111.360 | 662 | 171.57 | 55.36 |
| B | 1 | 1.356 | 84.233 | 89.931 | 110.259 | 635 | 167.54 | 53.56 |
| O | 1 | 1.335 | 45.098 | 59.451 | 90.029 | 348 | 47.04 | 14.19 |
| O | 1 | 1.356 | 42.318 | 58.030 | 89.077 | 319 | 43.81 | 13.11 |
| O | 1 | 1.400 | 46.074 | 59.291 | 89.479 | 324 | 46.68 | 13.57 |
| O | 1 | 1.329 | 44.721 | 59.712 | 90.307 | 358 | 47.63 | 14.51 |
| O | 1 | 1.391 | 45.594 | 59.170 | 89.455 | 324 | 46.40 | 13.54 |
| O | 1 | 1.412 | 46.320 | 58.924 | 89.118 | 312 | 45.84 | 13.15 |
| O | 1 | 1.354 | 42.982 | 57.904 | 88.937 | 314 | 43.52 | 12.95 |
| O | 1 | 1.332 | 44.221 | 58.988 | 89.785 | 342 | 45.99 | 13.91 |
| O | 1 | 1.402 | 47.761 | 59.951 | 89.788 | 331 | 48.18 | 13.92 |
| O | 1 | 1.392 | 45.684 | 59.105 | 89.378 | 321 | 46.25 | 13.45 |
| O | 1 | 1.387 | 46.852 | 59.961 | 89.924 | 337 | 48.20 | 14.07 |
| O | 1 | 1.431 | 45.721 | 58.226 | 88.609 | 296 | 44.25 | 12.58 |
| O | 1 | 1.340 | 46.141 | 59.366 | 89.835 | 341 | 46.85 | 13.97 |
| O | 1 | 1.397 | 46.384 | 59.296 | 89.440 | 322 | 46.69 | 13.52 |
| O | 1 | 1.336 | 44.629 | 59.356 | 89.977 | 347 | 46.83 | 14.13 |
| O | 1 | 1.363 | 42.891 | 57.902 | 88.891 | 312 | 43.52 | 12.90 |
| O | 1 | 1.384 | 46.864 | 59.938 | 89.949 | 338 | 48.15 | 14.10 |
| O | 1 | 1.363 | 45.684 | 59.773 | 90.015 | 343 | 47.78 | 14.18 |
| O | 1 | 1.387 | 48.441 | 60.774 | 90.392 | 350 | 50.05 | 14.60 |
| O | 1 | 1.398 | 46.089 | 58.783 | 89.096 | 312 | 45.52 | 13.13 |
| O | 1 | 1.355 | 44.303 | 58.683 | 89.439 | 329 | 45.29 | 13.52 |
| O | 1 | 1.389 | 47.180 | 59.698 | 89.709 | 330 | 47.60 | 13.83 |
| O | 1 | 1.400 | 44.520 | 57.624 | 88.387 | 292 | 42.88 | 12.32 |
| O | 1 | 1.368 | 46.767 | 59.889 | 90.009 | 342 | 48.04 | 14.17 |
| Sb | 1 | 2.026 | 15.313 | 41.544 | 79.006 | 286 | 0.87 | 0.23 |
| Sb | 1 | 1.957 | 15.176 | 41.696 | 79.096 | 304 | 0.92 | 0.24 |
| Sb | 1 | 1.988 | 14.779 | 41.479 | 78.976 | 280 | 0.85 | 0.22 |
| Sb | 1 | 1.974 | 14.934 | 41.655 | 79.077 | 300 | 0.91 | 0.24 |
| Sb | 1 | 2.029 | 15.016 | 41.444 | 78.954 | 276 | 0.84 | 0.22 |
| Lu | 1 | 2.163 | 12.168 | 40.448 | 78.416 | 242 | 0.37 | 0.09 |
| Lu | 1 | 2.153 | 11.757 | 40.367 | 78.376 | 231 | 0.35 | 0.09 |
| Lu | 1 | 2.178 | 12.232 | 40.420 | 78.401 | 237 | 0.36 | 0.09 |

### Limits

The motion is harmonic, so the peaks are symmetric. These values have no error bar of their own. No separate long-range electric term is added to the phonons, so the splitting of longitudinal from transverse optical modes is missing at Γ and rough near it. Neutrons are strongly absorbed by natural B, and that absorption is left out.

## Optical properties of Lu3B8Sb5O24 in polymorph S26

It is one ordered structure, in space group P1.

#### Set-up

The cell has 40 atoms, and these vectors in Å, which fix the axes x, y and z and all fractional coordinates: a₁ = (8.1103, -0.0255, -0.0098); a₂ = (2.5526, 7.6412, -0.0027); a₃ = (2.4658, 1.8879, 7.6553). The ground state is that of r²SCAN+rVV10 in VASP, at 600 eV on a 3×3×2 mesh, with 318 valence electrons.

```
       N       E                     dE             d eps       ncg     rms          rms(c)
DAV:   1    -0.534316778509E+03   -0.53432E+03   -0.83558E+00  7168   0.227E+01    0.257E+00
DAV:   2    -0.534289525013E+03    0.27253E-01   -0.10175E+00  6904   0.167E+01    0.119E+00
DAV:   3    -0.534294245153E+03   -0.47201E-02   -0.23554E-01  6904   0.821E+00    0.635E-01
DAV:   4    -0.534307545846E+03   -0.13301E-01   -0.13009E-01  6648   0.443E+00    0.464E-01
DAV:   5    -0.534313937185E+03   -0.63913E-02   -0.77892E-02  6808   0.350E+00    0.283E-01
DAV:   6    -0.534318660134E+03   -0.47229E-02   -0.50291E-02  6888   0.206E+00    0.130E-01
DAV:   7    -0.534326627171E+03   -0.79670E-02   -0.81116E-02  7480   0.131E+00    0.131E-01
DAV:   8    -0.534328870188E+03   -0.22430E-02   -0.23131E-02  7576   0.844E-01    0.982E-02
DAV:   9    -0.534329598647E+03   -0.72846E-03   -0.73015E-03  6344   0.325E-01    0.107E-01
DAV:  10    -0.534329688555E+03   -0.89909E-04   -0.15891E-03  5696   0.497E-01    0.110E-01
DAV:  11    -0.534329983543E+03   -0.29499E-03   -0.90213E-04  4984   0.145E+00    0.136E-01
DAV:  12    -0.534331015962E+03   -0.10324E-02   -0.13711E-03  5392   0.223E+00    0.285E-01
DAV:  13    -0.534330056169E+03    0.95979E-03   -0.11499E-03  5096   0.192E+00    0.142E-01
DAV:  14    -0.534329717350E+03    0.33882E-03   -0.39639E-04  4640   0.112E+00    0.633E-02
DAV:  15    -0.534329519051E+03    0.19830E-03   -0.31392E-04  4472   0.102E+00    0.398E-02
DAV:  16    -0.534329438306E+03    0.80744E-04   -0.60161E-04  4696   0.158E+00    0.139E-01
DAV:  17    -0.534329557150E+03   -0.11884E-03   -0.12904E-03  5984   0.176E-01    0.163E-01
DAV:  18    -0.534329642169E+03   -0.85019E-04   -0.86549E-04  5152   0.191E-01    0.145E-01
DAV:  19    -0.534329654495E+03   -0.12326E-04   -0.14519E-04  4360   0.797E-02    0.143E-01
DAV:  20    -0.534329660505E+03   -0.60100E-05   -0.55589E-05  3784   0.613E-02
   1 F= -.53432966E+03 E0= -.53432966E+03  d E =-.271391E-11
```

Its density was then held while many empty bands were found on other meshes. ε₂ is the sum of the squared dipoles of all the vertical transitions at each energy, integrated by tetrahedra, and ε₁ follows from it by the Kramers–Kronig relation. This treats electrons and holes as independent, so it has no excitons, no local fields and no transitions that need a phonon. These are the optical run's main settings.

```
ENCUT = 600
NBANDS = 303
ISMEAR = -5
SIGMA = 0.03
METAGGA = R2SCAN
LUSE_VDW = True
BPARAM = 11.95
CPARAM = 0.0093
ICHARG = 11
LOPTICS = True
OMEGAMAX = 120
NEDOS = 12001
CSHIFT = 1e-06
```

#### Convergence

On the 2×2×2 mesh VASP's real part begins with the static tensor:

```
  frequency dependent      REAL DIELECTRIC FUNCTION (independent particle, no local field effects) density-density
     E(ev)        X           Y           Z          XY          YZ          ZX
    0.000000    3.856660    3.868791    3.940261   -0.115748    0.007839   -0.050218
```

On the 3×3×3 mesh VASP's real part begins with the static tensor:

```
  frequency dependent      REAL DIELECTRIC FUNCTION (independent particle, no local field effects) density-density
     E(ev)        X           Y           Z          XY          YZ          ZX
    0.000000    3.860952    3.866645    3.942037   -0.117848    0.008137   -0.050717
```

| Mesh | Distinct points | Bands | Complete to (eV) | Least direct gap (eV) | ε₁(0) along x | Along y | Along z | Mean |
| --- | --- | --- | --- | --- | --- | --- | --- | --- |
| 2×2×2 | 8 | 304 | 23.57 | 3.819 | 3.857 | 3.869 | 3.940 | 3.889 |
| 3×3×3 | 14 | 304 | 23.41 | 3.830 | 3.861 | 3.867 | 3.942 | 3.890 |

A run is complete up to its top band's lowest level, measured from the valence top. VASP rounds the number of bands up to suit its processors, so two meshes can have unlike numbers. The finer mesh is the one used from here on. As a check, the static limit was also summed directly from the dipoles at the mesh's points, as ε = 1 + (8π e²/V) Σ w r²/ΔE, where r² is the squared dipole as a mean over x, y and z, with e² = 14.400 eV Å, V = 475.09 Å³ and w each point's weight with its spins. That gives 3.889, against 3.890 from VASP. Up to 21 eV, where both runs are complete, this sum is 3.709 on the coarser mesh and 3.706 on the finer. The table shows how this sum and the oscillator strengths build up with the transitions' energy.

| Up to (eV) | ε₁(0) so far | Electrons' worth of strength |
| --- | --- | --- |
| 4 | 1.002 | 0.01 |
| 5 | 1.180 | 1.36 |
| 6 | 1.557 | 5.31 |
| 7 | 1.941 | 10.90 |
| 8 | 2.275 | 17.37 |
| 9 | 2.565 | 24.55 |
| 10 | 2.781 | 31.24 |
| 11 | 2.953 | 37.76 |
| 12 | 3.087 | 43.88 |
| 14 | 3.299 | 56.16 |
| 16 | 3.453 | 68.02 |
| 18 | 3.570 | 79.59 |
| 20 | 3.668 | 91.72 |
| 22 | 3.738 | 102.30 |
| 24 | 3.782 | 110.34 |
| 26 | 3.806 | 115.52 |
| 28 | 3.817 | 118.20 |
| 30 | 3.822 | 119.53 |
| all | 3.889 | 151.20 |

A complete set of bands would give about the cell's 318 electrons, so 167 are missing, all in transitions above 23.41 eV. One electron's strength at the energy ΔE adds (4π e² ħ²/mV)/ΔE² = 2.90 eV²/ΔE² to the static permittivity. So the permittivity here is too low, by at most 167 × 2.90/23.41² = 0.88, and by less as far as those transitions lie higher.

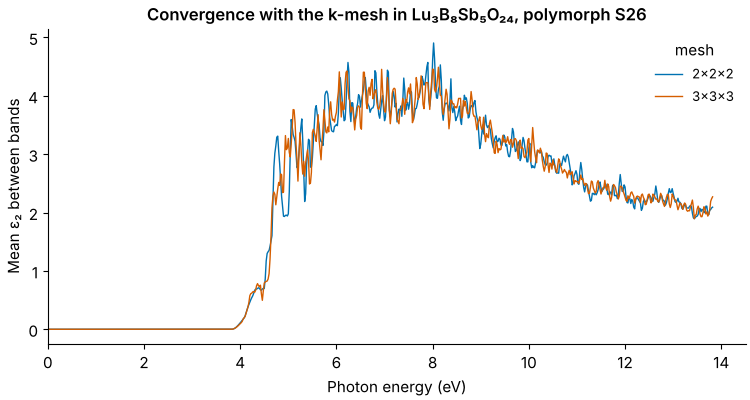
The mean ε₂ of transitions between bands on each k-mesh, as calculated, with no shift and no further smoothing.

#### The gap

The band edges were sought on the finer mesh and in a further run at the held density, at Γ and at the band edges' own points. These are VASP's levels in eV round the gap, where the edges and the least direct gap lie.

```
 k-point     1 :       0.0000    0.3333    0.0000
  band No.  band energies     occupation
    158       2.8063      2.00000
    159       3.0723      2.00000
    160       6.9023      0.00000
    161       7.6051      0.00000
 k-point     2 :       0.0000    0.0000    0.0000
  band No.  band energies     occupation
    158       2.7486      2.00000
    159       2.8983      2.00000
    160       6.8403      0.00000
    161       7.5174      0.00000
```

So r²SCAN+rVV10 has the valence top at (0, 0.333, 0) and the conduction bottom at Γ, and its gap is 6.8403 − 3.0723 = 3.768 eV. The least direct gap is 3.830 eV, at (0, 0.333, 0).

A semilocal functional tends to make gaps too narrow, so the levels were calculated again in the hybrid HSE06. A gap needs fewer k-points than a spectrum does. It was run at 500 eV on a 2×2×2 mesh, with the band edges' own points added at no weight where the mesh lacks them. r²SCAN was run first with the same settings and no rVV10, to give the starting orbitals and a gap to compare with.

```
 k-point     3 :       0.0000    0.5000    0.0000
  band No.  band energies     occupation
    158       2.8438      2.00000
    159       3.1229      2.00000
    160       6.9812      0.00000
    161       7.6976      0.00000
 k-point     1 :       0.0000    0.0000    0.0000
  band No.  band energies     occupation
    158       2.7622      2.00000
    159       2.9105      2.00000
    160       6.8917      0.00000
    161       7.5656      0.00000
```

Its gap is 6.8917 − 3.1229 = 3.769 eV, and its least direct gap among these few points 3.858 eV. The hybrid then took these settings and cycles.

```
ENCUT = 500
NBANDS = 176
GGA = PE
LHFCALC = True
HFSCREEN = 0.20787
PRECFOCK = Fast
```

```
       N       E                     dE             d eps       ncg     rms          rms(c)
DAV:   1    -0.361397318739E+03   -0.36140E+03   -0.43015E+00  4512   0.850E+01    0.201E+00
DAV:   2    -0.361659451519E+03   -0.26213E+00   -0.26212E+00  5952   0.101E+01    0.144E+00
DAV:   3    -0.361678562577E+03   -0.19111E-01   -0.24876E-01  5856   0.344E+00    0.126E+00
DAV:   4    -0.361676254908E+03    0.23077E-02   -0.64050E-02  5664   0.139E+00    0.939E-01
DAV:   5    -0.361674579340E+03    0.16756E-02   -0.17510E-02  4944   0.738E-01    0.727E-01
DAV:   6    -0.361672891654E+03    0.16877E-02   -0.20364E-03  2640   0.457E-01    0.545E-01
DAV:   7    -0.361671825878E+03    0.10658E-02   -0.82545E-04  2064   0.480E-01    0.411E-01
DAV:   8    -0.361671237090E+03    0.58879E-03   -0.88182E-04  2048   0.484E-01    0.307E-01
DAV:   9    -0.361670969454E+03    0.26764E-03   -0.11683E-03  2112   0.527E-01
   1 F= -.36167097E+03 E0= -.36167097E+03  d E =-.244574E-34
```

These are its levels at every point that was run.

```
 k-point     1 :       0.0000    0.0000    0.0000
  band No.  band energies     occupation
    158       2.2045      2.00000
    159       2.3772      2.00000
    160       7.1535      0.00000
    161       7.8230      0.00000
 k-point     2 :       0.5000    0.0000    0.0000
  band No.  band energies     occupation
    158       2.2074      2.00000
    159       2.3249      2.00000
    160       7.3063      0.00000
    161       7.9849      0.00000
 k-point     3 :       0.0000    0.5000    0.0000
  band No.  band energies     occupation
    158       2.2992      2.00000
    159       2.5987      2.00000
    160       7.2553      0.00000
    161       7.9534      0.00000
 k-point     4 :       0.5000    0.5000    0.0000
  band No.  band energies     occupation
    158       2.1104      2.00000
    159       2.2342      2.00000
    160       7.2606      0.00000
    161       7.7811      0.00000
 k-point     5 :       0.0000    0.0000    0.5000
  band No.  band energies     occupation
    158       2.1376      2.00000
    159       2.3299      2.00000
    160       7.4878      0.00000
    161       7.7300      0.00000
 k-point     6 :       0.5000    0.0000    0.5000
  band No.  band energies     occupation
    158       2.1196      2.00000
    159       2.2241      2.00000
    160       7.5364      0.00000
    161       7.8523      0.00000
 k-point     7 :       0.0000    0.5000    0.5000
  band No.  band energies     occupation
    158       2.1352      2.00000
    159       2.3103      2.00000
    160       7.4672      0.00000
    161       7.6538      0.00000
 k-point     8 :       0.5000    0.5000    0.5000
  band No.  band energies     occupation
    158       2.2022      2.00000
    159       2.3445      2.00000
    160       7.6183      0.00000
    161       7.7368      0.00000
 k-point     9 :       0.0000    0.3333    0.0000
  band No.  band energies     occupation
    158       2.2753      2.00000
    159       2.5586      2.00000
    160       7.2238      0.00000
    161       7.9136      0.00000
```

The valence top lies at (0, 0.5, 0) and the conduction bottom at Γ, so the gap is 7.1535 − 2.5987 = 4.555 eV. Among these points the least direct gap is 4.657 eV, at (0, 0.5, 0). At the same settings the hybrid thus changes the gap by +0.786 eV. Those settings, with no rVV10, a lower cutoff and fewer points, take the gap from r²SCAN+rVV10's 3.768 to 3.769 eV, which no error bar here covers. Against the gap of the spectrum's own bands, HSE06's lies 4.5548 − 3.7680 = 0.7868 eV higher. Moving all their empty levels up by that puts their least direct gap at 3.830 + 0.787 = 4.62 eV.

For an error bar both were run again on a 1×1×1 mesh. First r²SCAN, then HSE06:

```
 k-point     2 :       0.0000    0.3333    0.0000
  band No.  band energies     occupation
    158       2.8156      2.00000
    159       3.0876      2.00000
    160       6.9495      0.00000
    161       7.6468      0.00000
 k-point     1 :       0.0000    0.0000    0.0000
  band No.  band energies     occupation
    158       2.7611      2.00000
    159       2.9168      2.00000
    160       6.8882      0.00000
    161       7.5612      0.00000
```

```
 k-point     2 :       0.0000    0.3333    0.0000
  band No.  band energies     occupation
    158       2.2389      2.00000
    159       2.5294      1.99995
    160       7.2268      0.00000
    161       7.9184      0.00000
 k-point     1 :       0.0000    0.0000    0.0000
  band No.  band energies     occupation
    158       2.1651      2.00000
    159       2.3427      2.00000
    160       7.1774      0.00000
    161       7.8436      0.00000
```

Here the gaps are 6.8882 − 3.0876 = 3.801 eV and 7.1774 − 2.5294 = 4.648 eV, so the hybrid's change is +0.847 eV. HSE06's gaps on the two meshes differ by |4.5548 − 4.6480| = 0.0932 eV.

Heavy atoms' orbitals make up part of the band edges, so r²SCAN was also run with spinors and spin–orbit coupling, self-consistently on a 2×2×2 mesh with the band edges' own points added. Without the coupling it gave edges that are already printed above. These are the edges with it, where each level holds one electron.

```
 k-point     3 :       0.0000    0.5000    0.0000
  band No.  band energies     occupation
    315       2.8453      1.00000
    316       2.8453      1.00000
    317       3.1224      1.00000
    318       3.1224      1.00000
    319       6.9451      0.00000
    320       6.9451      0.00000
    321       7.5441      0.00000
    322       7.5441      0.00000
 k-point     1 :       0.0000    0.0000    0.0000
  band No.  band energies     occupation
    315       2.7620      1.00000
    316       2.7620      1.00000
    317       2.9102      1.00000
    318       2.9102      1.00000
    319       6.8572      0.00000
    320       6.8572      0.00000
    321       7.4947      0.00000
    322       7.4947      0.00000
```

The gap goes from 6.8917 − 3.1229 = 3.769 eV to 6.8572 − 3.1224 = 3.735 eV, a change of -0.034 eV. Added to HSE06's gap, that gives 4.52 eV. The spectrum below leaves the coupling out.

#### Which transitions are allowed

A transition's oscillator strength along an axis is f = ΔE |r|² / (ħ²/2m), with r the dipole between its two states, read from VASP's file WAVEDER. It is added up over degenerate levels, for one spin. ħ²/2m is 3.810 eV Å². Here and below, physical constants are CODATA's. V1 is the highest filled band and C1 the lowest empty one. Here a transition counts as allowed if f reaches 0.05 along some axis, as forbidden if it stays under 0.001, and as weak in between. These are the lowest at the points of the further run, among those from at most the 11 highest filled bands to at most the 7 lowest empty ones, with r²SCAN+rVV10's own energies.

At (0, 0.333, 0):

| ΔE (eV) | From | To | r² along x, y, z (Å²) | f along x | f along y | f along z | Kind |
| --- | --- | --- | --- | --- | --- | --- | --- |
| 3.830 | V1 (O p 63%, Sb s 20% and Sb p 11%) | C1 (Sb p 52% and O p 23%) | 0.0432, 0.0259, 0.0230 | 0.0434 | 0.0260 | 0.0231 | weak |
| 4.096 | V2 (O p 67%, Sb s 15% and Sb p 11%) | C1 (Sb p 52% and O p 23%) | 0.1237, 0.0136, 0.0033 | 0.1330 | 0.0146 | 0.0036 | allowed |
| 4.317 | V3 (O p 68% and Sb s 17%) | C1 (Sb p 52% and O p 23%) | 0.0145, 0.0413, 0.0853 | 0.0164 | 0.0468 | 0.0967 | allowed |
| 4.533 | V1 (O p 63%, Sb s 20% and Sb p 11%) | C2 (Sb p 50% and O p 22%) | 0.0391, 0.0098, 0.1573 | 0.0466 | 0.0116 | 0.1871 | allowed |
| 4.548 | V4 (O p 74% and Sb s 13%) | C1 (Sb p 52% and O p 23%) | 0.0379, 0.0866, 0.0111 | 0.0453 | 0.1034 | 0.0133 | allowed |
| 4.631 | V1 (O p 63%, Sb s 20% and Sb p 11%) | C3 (Sb p 51% and O p 23%) | 0.0557, 0.0766, 0.0271 | 0.0677 | 0.0930 | 0.0330 | allowed |
| 4.748 | V5 (O p 69% and Sb s 13%) | C1 (Sb p 52% and O p 23%) | 0.0085, 0.1420, 0.0114 | 0.0106 | 0.1769 | 0.0142 | allowed |
| 4.778 | V6 (O p 89%) | C1 (Sb p 52% and O p 23%) | 0.0041, 0.0155, 0.0282 | 0.0052 | 0.0194 | 0.0353 | weak |
| 4.799 | V2 (O p 67%, Sb s 15% and Sb p 11%) | C2 (Sb p 50% and O p 22%) | 0.0471, 0.0566, 0.0231 | 0.0594 | 0.0712 | 0.0291 | allowed |
| 4.820 | V1 (O p 63%, Sb s 20% and Sb p 11%) | C4 (Sb p 50% and O p 24%) | 0.1527, 0.0253, 0.0109 | 0.1932 | 0.0320 | 0.0138 | allowed |
| 4.842 | V1 (O p 63%, Sb s 20% and Sb p 11%) | C5 (Sb p 51% and O p 24%) | 0.0057, 0.0302, 0.0578 | 0.0073 | 0.0383 | 0.0735 | allowed |
| 4.842 | V7 (O p 85%) | C1 (Sb p 52% and O p 23%) | 0.0007, 0.0078, 0.0127 | 0.0009 | 0.0099 | 0.0162 | weak |

At Γ:

| ΔE (eV) | From | To | r² along x, y, z (Å²) | f along x | f along y | f along z | Kind |
| --- | --- | --- | --- | --- | --- | --- | --- |
| 3.942 | V1 (O p 61%, Sb s 21% and Sb p 11%) | C1 (Sb p 51%, O p 26% and O s 11%) | 0.0719, 0.0120, 0.0522 | 0.0744 | 0.0124 | 0.0540 | allowed |
| 4.092 | V2 (O p 67% and Sb s 18%) | C1 (Sb p 51%, O p 26% and O s 11%) | 0.1293, 0.0055, 0.0591 | 0.1389 | 0.0059 | 0.0635 | allowed |
| 4.234 | V3 (O p 63% and Sb s 20%) | C1 (Sb p 51%, O p 26% and O s 11%) | 0.1556, 0.1346, 0.0008 | 0.1729 | 0.1495 | 0.0009 | allowed |
| 4.359 | V4 (O p 69% and Sb s 15%) | C1 (Sb p 51%, O p 26% and O s 11%) | 0.0328, 0.0081, 0.0165 | 0.0375 | 0.0093 | 0.0189 | weak |
| 4.619 | V1 (O p 61%, Sb s 21% and Sb p 11%) | C2 (Sb p 47%, O p 23% and O s 12%) | 0.0002, 0.0005, 0.2261 | 0.0002 | 0.0006 | 0.2741 | allowed |
| 4.630 | V5 (O p 87%) | C1 (Sb p 51%, O p 26% and O s 11%) | 0.0075, 0.0000, 0.0002 | 0.0091 | 0.0000 | 0.0003 | weak |
| 4.707 | V1 (O p 61%, Sb s 21% and Sb p 11%) | C3 (Sb p 45%, O p 25% and O s 11%) | 0.0219, 0.1374, 0.0452 | 0.0270 | 0.1698 | 0.0559 | allowed |
| 4.761 | V6 (O p 82% and Lu f 11%) | C1 (Sb p 51%, O p 26% and O s 11%) | 0.0090, 0.0005, 0.0000 | 0.0112 | 0.0006 | 0.0000 | weak |
| 4.769 | V2 (O p 67% and Sb s 18%) | C2 (Sb p 47%, O p 23% and O s 12%) | 0.0015, 0.1240, 0.4836 | 0.0019 | 0.1552 | 0.6053 | allowed |
| 4.852 | V7 (O p 83%) | C1 (Sb p 51%, O p 26% and O s 11%) | 0.0172, 0.0355, 0.0000 | 0.0219 | 0.0452 | 0.0000 | weak |
| 4.857 | V2 (O p 67% and Sb s 18%) | C3 (Sb p 45%, O p 25% and O s 11%) | 0.0052, 0.0079, 0.0017 | 0.0067 | 0.0101 | 0.0022 | weak |
| 4.879 | V8 (O p 87%) | C1 (Sb p 51%, O p 26% and O s 11%) | 0.0143, 0.0050, 0.0026 | 0.0183 | 0.0063 | 0.0034 | weak |

The lowest transition, at (0, 0.333, 0), goes from O p 63%, Sb s 20% and Sb p 11% to Sb p 52% and O p 23%. It is weak, with f = 0.043 along x. The lowest allowed one at the points listed lies 0.112 eV higher, at Γ.

#### The spectrum

These are rows of VASP's imaginary part, every 0.1 eV and then every 0.5, on the 3×3×3 mesh, from just under the gap, before any shift.

```
  frequency dependent IMAGINARY DIELECTRIC FUNCTION (independent particle, no local field effects) density-density
     E(ev)      X         Y         Z        XY        YZ        ZX
    3.600000    0.000000    0.000000    0.000000    0.000000    0.000000    0.000000
    3.700000    0.000000    0.000000    0.000000    0.000000    0.000000    0.000000
    3.800000    0.000000    0.000000    0.000000    0.000000    0.000000    0.000000
    3.900000    0.030102    0.023521    0.014960    0.002868   -0.003658   -0.015371
    4.000000    0.122712    0.104419    0.057895    0.029384   -0.018870   -0.057816
    4.100000    0.247469    0.283453    0.112992    0.074244   -0.028105   -0.049502
    4.200000    0.928919    0.560039    0.308700    0.008774   -0.029848    0.173127
    4.300000    0.901274    0.690297    0.303150   -0.201579    0.083830    0.104432
    4.400000    0.957721    0.813583    0.398354   -0.341186    0.195485    0.014020
    4.500000    0.765160    0.923379    0.685909   -0.272398    0.155523    0.080978
    4.600000    1.076416    0.829642    0.915897   -0.224813    0.094008    0.124282
    4.700000    2.154025    2.933024    1.977780   -0.892263   -0.108732   -0.051238
    4.800000    2.109621    2.904385    2.533691   -0.460311   -0.973059   -0.430836
    4.900000    1.881423    1.568309    3.574132   -0.107434   -0.222722    0.192008
    5.000000    3.008013    2.084084    4.808298    0.124680    0.148647   -0.367822
    5.100000    3.284928    3.057148    5.133421    0.505418    1.281831   -0.214880
    5.200000    2.239642    2.089267    2.958184    0.029799    0.047280   -0.066370
    5.300000    2.538853    1.974431    3.384200   -0.235080    0.384253   -0.067862
    5.400000    2.682792    2.810353    3.613249   -0.394965    0.621663    0.263349
    5.500000    3.597873    3.400811    3.374781   -0.664309   -0.278974    0.369035
    5.600000    3.663254    3.617475    2.978651   -0.528336    0.275777    0.310415
    5.700000    3.609096    3.449682    2.508003   -0.304451    0.096342    0.213373
    5.800000    3.465954    3.525154    3.058275   -0.188017   -0.056878    0.492593
    5.900000    4.100163    3.795702    3.153887   -0.230152    0.477533    0.498434
    6.000000    4.285618    3.370334    3.548265    0.086863    0.919294    0.903086
    6.100000    3.889537    3.412833    3.557995    0.177225    1.079895    0.908861
    6.200000    5.183924    4.455034    3.635803    0.248941    1.499317    1.270451
    6.300000    4.364745    3.384850    3.276266    0.283222    0.952050    1.072823
    6.400000    3.989208    3.904402    3.322871   -0.236030    0.863312    0.415476
    6.500000    2.981756    4.051946    3.333981    0.064998    0.645283    0.179349
    6.600000    3.861151    4.847242    3.877064    0.224842   -0.168345   -0.062920
    6.700000    3.830424    4.173797    3.915236   -0.075356    0.261034   -0.165127
    6.800000    3.831888    4.166947    4.101144   -0.332698    0.246005   -0.240887
    6.900000    3.361699    4.032450    4.017004   -0.260888   -0.034952   -0.090869
    7.000000    3.403714    3.660437    4.082600   -0.226284    0.133443   -0.237889
    7.100000    3.308295    3.716522    4.177385    0.007942   -0.140684   -0.258890
    7.200000    3.718299    4.446326    4.324774   -0.269437   -0.149769   -0.393103
    7.300000    3.278459    3.270969    3.979930   -0.107266   -0.223593   -0.366850
    7.400000    3.932663    3.685667    4.150737   -0.256081    0.011298   -0.662974
    7.500000    4.047094    4.118747    4.176463   -0.443094    0.076668   -0.738432
    7.600000    3.667656    3.486844    3.535218   -0.343390   -0.152185   -0.488884
    7.700000    3.944634    3.405981    4.400226   -0.388953   -0.307724   -0.302093
    7.800000    4.130552    3.436166    3.850340   -0.478087   -0.395131   -0.408883
    7.900000    4.368124    3.844128    4.453575   -0.443062   -0.455042   -0.790742
    8.000000    4.619581    4.338776    4.378529   -0.503573   -0.197816   -0.695393
    8.100000    4.071634    4.340805    4.198470   -0.353543   -0.367558   -0.562323
    8.200000    3.715645    3.896096    3.773314   -0.184491   -0.497736   -0.194375
    8.300000    3.857928    4.072431    4.252036   -0.265402   -0.325204   -0.252635
    8.400000    3.848712    3.931780    3.969206   -0.207389   -0.123141   -0.398137
    8.500000    3.697115    4.070010    3.637045   -0.191999   -0.378172   -0.019958
    8.600000    3.442788    3.620009    3.522349   -0.331434   -0.532406   -0.165213
    8.700000    3.871470    3.879097    3.524031   -0.463226   -0.614075   -0.117392
    8.800000    3.891626    4.299781    4.249548   -0.025152   -0.556904   -0.382971
    8.900000    3.478369    3.659681    3.540754   -0.324268   -0.321140   -0.328415
    9.000000    3.689264    3.499393    3.436914   -0.020380   -0.418919   -0.267977
    9.100000    3.122271    3.164703    3.128640    0.016211   -0.252640   -0.401888
    9.200000    3.526949    3.534655    3.709090   -0.256623   -0.234005   -0.113670
    9.300000    2.921023    3.018969    3.054384   -0.257727   -0.300422   -0.309235
    9.400000    3.014883    3.014343    3.208711   -0.265379   -0.328786   -0.246543
    9.500000    3.052273    3.182849    3.600394   -0.329069   -0.268280   -0.531381
    9.600000    3.055892    2.821901    3.426331   -0.278909   -0.275936   -0.240918
    9.700000    3.308719    3.148602    3.575257   -0.338121   -0.268076   -0.179105
    9.800000    3.145070    2.834866    3.626572   -0.527702   -0.087182   -0.254196
    9.900000    2.668178    2.735162    3.454129   -0.365899   -0.255919   -0.194974
   10.000000    3.155538    3.065121    3.577986   -0.153317   -0.369911   -0.305045
   10.100000    3.357971    3.111967    3.214797   -0.083841   -0.137199   -0.312436
   10.200000    2.971779    2.991249    3.279188   -0.136961   -0.451149   -0.349247
   10.300000    2.711064    2.567113    3.130303   -0.069584   -0.267111   -0.424130
   10.400000    2.656496    2.773569    2.953294    0.042665   -0.272412   -0.198349
   10.500000    2.790816    2.975861    2.954353    0.005906   -0.110461   -0.203481
   10.600000    2.459671    3.056530    2.887502   -0.064930   -0.203903   -0.264364
   10.700000    2.455736    2.648450    2.910104    0.114084   -0.224424   -0.228901
   10.800000    2.386478    2.541146    2.743358    0.058818   -0.090719   -0.036114
   10.900000    2.443143    2.868672    2.903584    0.119259   -0.177737   -0.071489
   11.000000    2.350178    2.545499    2.613180    0.149588   -0.125434   -0.140327
   11.100000    2.268817    2.710028    2.663642    0.188963   -0.102828   -0.153043
   11.200000    2.412402    2.494125    2.570517    0.053631   -0.170308   -0.059105
   11.300000    2.455401    2.589320    2.616072    0.164459   -0.162157   -0.027201
   11.400000    2.329884    2.481727    2.288985    0.146344   -0.032519   -0.018924
   11.500000    2.258321    2.346726    2.302640    0.200104   -0.139099   -0.117960
   11.600000    2.474709    2.345265    2.392541    0.170074   -0.045946   -0.025149
   11.700000    2.290118    2.155171    2.118901    0.162446   -0.001330    0.051237
   11.800000    2.656046    2.270412    2.413125    0.361291    0.016178   -0.007870
   11.900000    2.688935    2.344837    2.321727    0.277404   -0.042967    0.025089
   12.000000    2.442590    2.125905    2.211881    0.204732   -0.054410    0.057953
   12.100000    2.591813    2.190280    2.027211    0.228295    0.051160    0.042702
   12.200000    2.329787    1.973866    2.118077    0.202163    0.034521    0.192129
   12.300000    2.453960    2.236301    2.248256    0.403862    0.013453   -0.018606
   12.400000    2.403825    2.089786    2.201847    0.256183    0.033928    0.049313
   12.500000    2.512177    2.186883    2.250270    0.239429    0.056889    0.048679
   12.600000    2.445750    2.305602    2.106598    0.207424    0.066731    0.049754
   12.700000    2.444780    2.212451    1.843762    0.211091    0.126931    0.060199
   12.800000    2.231072    2.205364    2.046646    0.219485    0.297246    0.048045
   12.900000    2.514640    2.374625    2.041374    0.180515    0.223462    0.100860
   13.000000    2.598526    2.063259    2.199275    0.206078    0.158322    0.085194
   13.100000    2.213327    2.086330    1.771476    0.138644    0.153462    0.183598
   13.200000    2.228535    2.024769    1.884758    0.202905    0.134002    0.094118
   13.300000    2.050654    2.145025    1.853804    0.104277    0.124400    0.136396
   13.400000    2.350892    2.238490    2.020552    0.147065    0.236688    0.054786
   13.500000    2.109031    2.096843    2.024021    0.130899    0.133836    0.039807
   13.600000    2.074528    1.934583    1.762386    0.076802    0.107098    0.070603
   13.700000    2.158985    2.171261    1.837213    0.101109    0.049723    0.111787
   13.800000    2.432314    2.272105    1.973906    0.176286    0.066618    0.201117
   14.000000    2.211485    2.155078    1.838663    0.269156    0.086431    0.141946
   14.500000    1.748814    1.940441    1.647901    0.203699    0.073232    0.058678
   15.000000    1.784599    1.958526    1.624312    0.181863    0.168371    0.194504
   15.500000    1.671765    1.642822    1.665501   -0.105137    0.076140    0.094873
   16.000000    1.490235    1.692501    1.686590   -0.085198   -0.096832   -0.034996
   16.500000    1.471547    1.626701    1.572767   -0.146022   -0.069493   -0.021308
   17.000000    1.509831    1.679568    1.655484   -0.210199   -0.013895   -0.129521
   17.500000    1.405100    1.553362    1.595347   -0.110495   -0.093951   -0.075383
   18.000000    1.387771    1.714269    1.652600   -0.280179   -0.086700   -0.079625
   18.500000    1.385018    1.574387    1.645016   -0.175345   -0.157899   -0.084655
   19.000000    1.411650    1.448899    1.754453   -0.233766   -0.193765   -0.148346
   19.500000    1.343576    1.447878    1.583247   -0.151938   -0.063638   -0.168008
   20.000000    1.263682    1.234197    1.459633   -0.137268   -0.146175   -0.125435
   20.500000    1.165411    1.158475    1.402326   -0.134117   -0.080061   -0.096768
   21.000000    1.065393    1.170622    1.293911   -0.179886   -0.122322   -0.035628
   21.500000    1.050469    1.123562    1.217185   -0.103685   -0.086318   -0.018220
   22.000000    1.027235    0.998214    1.109847   -0.088524   -0.050690   -0.019926
   22.500000    0.851343    0.834379    0.951629   -0.054249   -0.037856   -0.026741
   23.000000    0.812559    0.868796    0.895886   -0.053666   -0.025613   -0.070096
```

Every transition under 30 eV was moved up by the 0.787 eV that brings the gap to HSE06's, with its dipole kept, and ε₁ was found again. That takes the mean static permittivity from 3.89 to 3.65, with principal values from 3.51 to 3.75.

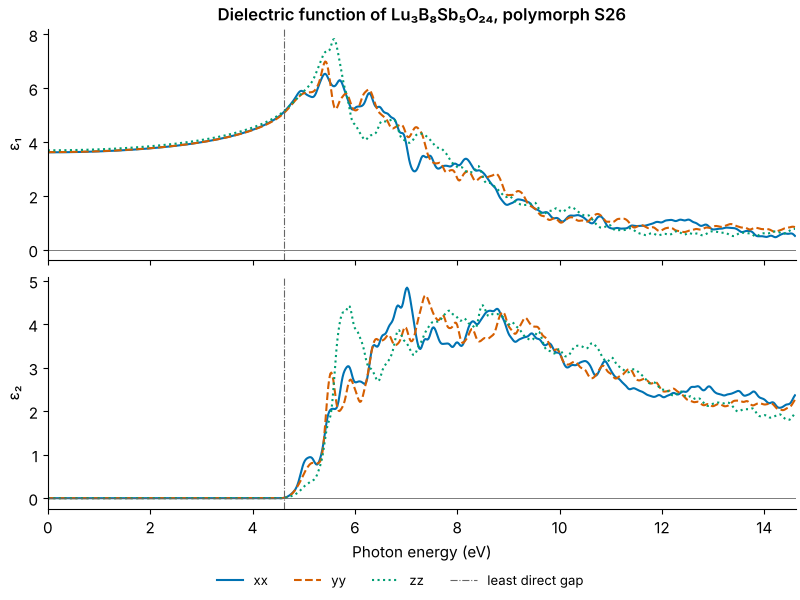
The real (top) and imaginary (bottom) diagonal parts of the dielectric tensor from independent transitions in r²SCAN+rVV10, moved up by 0.79 eV to HSE06's gap, smoothed by 0.05 eV.

The table gives the tensor that results, in the axes above, each value as a mean over 0.02 eV. The complex index is n + ik = √ε, the absorption coefficient is α = 4πk/λ, and the reflectance face on is |(√ε − 1)/(√ε + 1)|². In the table n, k and α are those of the mean of the tensor's diagonal, and R is the mean over its three principal polarisations.

| Energy (eV) | ε₁ xx | ε₁ yy | ε₁ zz | ε₁ xy | ε₁ xz | ε₁ yz | ε₂ xx | ε₂ yy | ε₂ zz | ε₂ xy | ε₂ xz | ε₂ yz | n | k | α (1/µm) | R (%) |
| --- | --- | --- | --- | --- | --- | --- | --- | --- | --- | --- | --- | --- | --- | --- | --- | --- |
| 0.0 | 3.62 | 3.63 | 3.69 | -0.11 | -0.05 | 0.00 | 0.00 | 0.00 | 0.00 | 0.00 | 0.00 | 0.00 | 1.910 | 0.000 | 0.00 | 9.8 |
| 0.5 | 3.63 | 3.64 | 3.70 | -0.11 | -0.05 | 0.00 | 0.00 | 0.00 | 0.00 | 0.00 | 0.00 | 0.00 | 1.912 | 0.000 | 0.00 | 9.8 |
| 1.0 | 3.65 | 3.66 | 3.73 | -0.11 | -0.05 | 0.01 | 0.00 | 0.00 | 0.00 | 0.00 | 0.00 | 0.00 | 1.919 | 0.000 | 0.00 | 9.9 |
| 1.5 | 3.70 | 3.71 | 3.78 | -0.11 | -0.05 | 0.01 | 0.00 | 0.00 | 0.00 | 0.00 | 0.00 | 0.00 | 1.931 | 0.000 | 0.00 | 10.1 |
| 2.0 | 3.77 | 3.77 | 3.85 | -0.11 | -0.05 | 0.01 | 0.00 | 0.00 | 0.00 | 0.00 | 0.00 | 0.00 | 1.948 | 0.000 | 0.00 | 10.3 |
| 2.5 | 3.86 | 3.87 | 3.94 | -0.12 | -0.05 | 0.01 | 0.00 | 0.00 | 0.00 | 0.00 | 0.00 | 0.00 | 1.972 | 0.000 | 0.00 | 10.7 |
| 3.0 | 3.99 | 4.00 | 4.08 | -0.13 | -0.05 | 0.02 | 0.00 | 0.00 | 0.00 | 0.00 | 0.00 | 0.00 | 2.006 | 0.000 | 0.00 | 11.2 |
| 3.5 | 4.18 | 4.18 | 4.26 | -0.14 | -0.05 | 0.02 | 0.00 | 0.00 | 0.00 | 0.00 | 0.00 | 0.00 | 2.051 | 0.000 | 0.00 | 11.9 |
| 3.7 | 4.28 | 4.27 | 4.36 | -0.15 | -0.05 | 0.03 | 0.00 | 0.00 | 0.00 | 0.00 | 0.00 | 0.00 | 2.074 | 0.000 | 0.00 | 12.2 |
| 3.8 | 4.33 | 4.32 | 4.41 | -0.15 | -0.04 | 0.03 | 0.00 | 0.00 | 0.00 | 0.00 | 0.00 | 0.00 | 2.087 | 0.000 | 0.00 | 12.4 |
| 3.9 | 4.39 | 4.38 | 4.47 | -0.16 | -0.04 | 0.03 | 0.00 | 0.00 | 0.00 | 0.00 | 0.00 | 0.00 | 2.101 | 0.000 | 0.00 | 12.6 |
| 4.0 | 4.45 | 4.44 | 4.54 | -0.16 | -0.04 | 0.03 | 0.00 | 0.00 | 0.00 | 0.00 | 0.00 | 0.00 | 2.116 | 0.000 | 0.00 | 12.8 |
| 4.1 | 4.53 | 4.51 | 4.61 | -0.17 | -0.04 | 0.03 | 0.00 | 0.00 | 0.00 | 0.00 | 0.00 | 0.00 | 2.133 | 0.000 | 0.00 | 13.1 |
| 4.2 | 4.61 | 4.59 | 4.69 | -0.17 | -0.04 | 0.04 | 0.00 | 0.00 | 0.00 | 0.00 | 0.00 | 0.00 | 2.151 | 0.000 | 0.00 | 13.3 |
| 4.3 | 4.70 | 4.68 | 4.77 | -0.18 | -0.04 | 0.04 | 0.00 | 0.00 | 0.00 | 0.00 | 0.00 | 0.00 | 2.172 | 0.000 | 0.00 | 13.6 |
| 4.4 | 4.80 | 4.78 | 4.87 | -0.19 | -0.04 | 0.04 | 0.00 | 0.00 | 0.00 | 0.00 | 0.00 | 0.00 | 2.195 | 0.000 | 0.00 | 14.0 |
| 4.5 | 4.93 | 4.90 | 4.99 | -0.19 | -0.04 | 0.05 | 0.00 | 0.00 | 0.00 | 0.00 | 0.00 | 0.00 | 2.222 | 0.000 | 0.00 | 14.4 |
| 4.6 | 5.08 | 5.05 | 5.12 | -0.20 | -0.05 | 0.05 | 0.00 | 0.00 | 0.00 | 0.00 | 0.00 | 0.00 | 2.255 | 0.000 | 0.00 | 14.9 |
| 4.7 | 5.30 | 5.25 | 5.29 | -0.21 | -0.05 | 0.05 | 0.04 | 0.03 | 0.02 | 0.01 | -0.02 | -0.01 | 2.298 | 0.007 | 0.32 | 15.5 |
| 4.8 | 5.53 | 5.47 | 5.48 | -0.23 | -0.02 | 0.06 | 0.14 | 0.12 | 0.06 | 0.03 | -0.06 | -0.02 | 2.344 | 0.023 | 1.10 | 16.1 |
| 4.9 | 5.88 | 5.67 | 5.68 | -0.32 | 0.10 | 0.10 | 0.32 | 0.31 | 0.13 | 0.07 | -0.02 | -0.03 | 2.397 | 0.053 | 2.61 | 16.9 |
| 5.0 | 5.87 | 5.83 | 5.88 | -0.42 | 0.04 | 0.16 | 0.92 | 0.58 | 0.30 | 0.02 | 0.16 | -0.02 | 2.424 | 0.124 | 6.26 | 17.4 |
| 5.1 | 5.73 | 5.87 | 6.11 | -0.55 | -0.11 | 0.21 | 0.91 | 0.73 | 0.33 | -0.25 | 0.09 | 0.12 | 2.433 | 0.135 | 6.96 | 17.5 |
| 5.2 | 5.57 | 5.84 | 6.31 | -0.27 | -0.07 | 0.01 | 0.98 | 0.85 | 0.40 | -0.32 | 0.01 | 0.17 | 2.435 | 0.153 | 8.07 | 17.6 |
| 5.3 | 6.21 | 6.09 | 6.82 | -0.31 | 0.01 | -0.12 | 0.85 | 0.85 | 0.71 | -0.26 | 0.12 | 0.11 | 2.529 | 0.159 | 8.54 | 18.9 |
| 5.4 | 6.68 | 7.20 | 7.47 | -0.53 | -0.16 | -0.16 | 1.21 | 1.09 | 1.06 | -0.31 | 0.16 | 0.09 | 2.676 | 0.209 | 11.45 | 21.0 |
| 5.5 | 6.11 | 6.49 | 7.00 | -0.10 | -0.37 | -0.29 | 2.06 | 3.00 | 1.91 | -0.86 | -0.12 | -0.09 | 2.595 | 0.448 | 24.98 | 21.0 |
| 5.6 | 5.98 | 4.92 | 8.28 | 0.63 | -0.01 | 0.34 | 2.06 | 2.59 | 2.80 | -0.29 | -0.45 | -0.88 | 2.574 | 0.482 | 27.38 | 20.9 |
| 5.7 | 6.69 | 5.90 | 7.20 | 0.15 | 0.08 | 0.80 | 2.23 | 2.00 | 3.86 | -0.13 | 0.19 | -0.21 | 2.620 | 0.514 | 29.71 | 21.6 |
| 5.8 | 5.82 | 5.85 | 5.59 | 0.15 | -0.28 | 0.65 | 2.99 | 2.15 | 4.19 | 0.14 | -0.39 | 0.17 | 2.479 | 0.627 | 36.89 | 20.7 |
| 5.9 | 5.35 | 5.57 | 5.14 | -0.17 | 0.53 | 0.60 | 3.29 | 3.00 | 5.00 | 0.43 | -0.09 | 1.27 | 2.439 | 0.771 | 46.11 | 21.5 |
| 6.0 | 5.47 | 5.35 | 5.12 | -0.34 | 0.22 | -0.02 | 2.45 | 2.41 | 3.60 | 0.07 | -0.05 | 0.12 | 2.381 | 0.592 | 36.00 | 19.3 |
| 6.1 | 5.34 | 5.34 | 4.33 | -0.46 | 0.40 | 0.01 | 2.80 | 2.01 | 3.60 | -0.29 | -0.01 | 0.35 | 2.317 | 0.605 | 37.39 | 18.7 |
| 6.2 | 5.26 | 5.73 | 3.74 | -0.38 | 0.34 | 0.02 | 2.56 | 2.89 | 3.40 | -0.41 | 0.18 | 0.67 | 2.306 | 0.640 | 40.19 | 18.8 |
| 6.3 | 6.00 | 6.07 | 4.28 | -0.12 | 0.23 | 0.02 | 3.57 | 3.29 | 3.36 | -0.75 | 0.34 | -0.34 | 2.437 | 0.699 | 44.64 | 20.8 |
| 6.4 | 5.15 | 5.52 | 4.28 | 0.22 | 0.03 | 0.15 | 3.77 | 3.91 | 3.10 | -0.42 | 0.23 | 0.22 | 2.359 | 0.762 | 49.43 | 20.4 |
| 6.5 | 5.57 | 5.21 | 5.07 | 0.15 | 0.60 | 0.12 | 3.78 | 3.54 | 2.74 | -0.29 | 0.33 | 0.05 | 2.402 | 0.698 | 45.98 | 20.3 |
| 6.6 | 5.09 | 4.94 | 4.71 | 0.26 | 0.23 | 0.53 | 3.58 | 3.62 | 3.10 | -0.18 | 0.43 | -0.08 | 2.335 | 0.735 | 49.14 | 19.9 |
| 6.7 | 4.78 | 4.36 | 4.77 | 0.26 | 0.35 | 0.81 | 3.99 | 3.68 | 3.18 | -0.21 | 0.54 | 0.62 | 2.294 | 0.788 | 53.52 | 19.9 |
| 6.8 | 5.01 | 4.66 | 4.92 | 0.23 | 0.49 | 0.51 | 4.40 | 3.44 | 3.72 | 0.16 | 1.15 | 1.00 | 2.353 | 0.819 | 56.45 | 20.7 |
| 6.9 | 4.27 | 4.70 | 4.03 | 0.08 | -0.39 | 0.17 | 4.19 | 3.58 | 3.65 | 0.15 | 0.88 | 1.09 | 2.248 | 0.847 | 59.24 | 20.3 |
| 7.0 | 4.12 | 4.03 | 4.07 | 0.29 | -0.41 | -0.33 | 5.35 | 4.18 | 3.72 | 0.38 | 1.33 | 1.42 | 2.245 | 0.984 | 69.80 | 22.2 |
| 7.1 | 3.07 | 4.32 | 4.00 | -0.42 | -0.97 | -0.69 | 4.42 | 3.51 | 3.40 | 0.22 | 1.05 | 0.96 | 2.139 | 0.883 | 63.55 | 20.9 |
| 7.2 | 2.91 | 4.73 | 4.50 | -0.10 | -1.21 | -0.79 | 3.65 | 3.96 | 3.30 | -0.06 | 0.49 | 0.77 | 2.178 | 0.836 | 60.98 | 20.5 |
| 7.3 | 3.64 | 4.43 | 4.30 | -0.13 | -1.17 | -0.96 | 3.02 | 4.03 | 3.27 | 0.06 | 0.14 | 0.58 | 2.179 | 0.790 | 58.42 | 19.4 |
| 7.4 | 3.08 | 3.46 | 4.09 | -0.35 | -0.95 | -0.66 | 3.56 | 4.61 | 3.72 | 0.18 | -0.03 | 0.05 | 2.105 | 0.941 | 70.57 | 20.4 |
| 7.5 | 3.69 | 3.25 | 4.02 | -0.35 | -0.90 | -0.64 | 4.14 | 4.28 | 4.01 | -0.05 | -0.18 | 0.29 | 2.142 | 0.967 | 73.49 | 21.1 |
| 7.6 | 3.01 | 3.16 | 3.75 | -0.37 | -0.60 | -0.80 | 3.88 | 4.25 | 4.16 | -0.32 | -0.21 | 0.23 | 2.070 | 0.989 | 76.20 | 20.7 |
| 7.7 | 3.24 | 3.56 | 3.92 | -0.28 | -0.95 | -0.73 | 3.42 | 4.24 | 4.09 | -0.35 | -0.22 | -0.09 | 2.106 | 0.929 | 72.52 | 20.1 |
| 7.8 | 3.18 | 2.90 | 3.63 | -0.02 | -0.72 | -0.72 | 3.48 | 3.57 | 4.12 | -0.20 | -0.24 | 0.15 | 2.022 | 0.921 | 72.82 | 19.2 |
| 7.9 | 2.98 | 2.94 | 3.07 | -0.31 | -0.66 | -0.75 | 3.17 | 3.63 | 4.00 | -0.03 | -0.25 | -0.19 | 1.960 | 0.919 | 73.56 | 18.6 |
| 8.0 | 3.11 | 2.50 | 2.96 | -0.19 | -0.69 | -0.66 | 3.76 | 4.27 | 4.33 | -0.27 | -0.40 | -0.22 | 1.984 | 1.038 | 84.17 | 20.7 |
| 8.1 | 3.33 | 2.86 | 3.22 | -0.24 | -0.69 | -0.46 | 3.45 | 3.43 | 4.14 | -0.11 | -0.41 | -0.24 | 1.996 | 0.921 | 75.61 | 18.8 |
| 8.2 | 3.43 | 2.85 | 2.74 | -0.40 | -0.58 | -0.37 | 3.84 | 3.54 | 3.86 | -0.31 | -0.70 | 0.02 | 1.977 | 0.948 | 78.79 | 19.0 |
| 8.3 | 3.18 | 2.65 | 2.83 | -0.24 | -0.30 | -0.71 | 4.07 | 4.02 | 4.11 | -0.44 | -0.75 | -0.01 | 1.985 | 1.025 | 86.24 | 20.3 |
| 8.4 | 3.05 | 2.64 | 3.49 | -0.20 | -0.13 | -0.64 | 3.77 | 3.53 | 3.88 | -0.35 | -0.48 | -0.16 | 1.985 | 0.939 | 79.90 | 18.9 |
| 8.5 | 2.85 | 2.85 | 2.63 | -0.27 | -0.27 | -0.58 | 4.02 | 3.57 | 4.37 | -0.47 | -0.37 | -0.36 | 1.954 | 1.020 | 87.89 | 19.9 |
| 8.6 | 2.58 | 2.69 | 2.42 | 0.04 | -0.36 | -0.56 | 4.11 | 3.42 | 3.90 | -0.38 | -0.42 | -0.48 | 1.891 | 1.006 | 87.71 | 19.2 |
| 8.7 | 2.23 | 2.58 | 2.19 | 0.04 | -0.16 | -0.05 | 4.23 | 3.75 | 4.31 | -0.41 | -0.66 | -0.31 | 1.877 | 1.091 | 96.19 | 20.5 |
| 8.8 | 1.94 | 2.76 | 2.13 | 0.12 | -0.05 | -0.54 | 4.61 | 4.37 | 4.39 | -0.47 | -0.76 | -0.24 | 1.908 | 1.167 | 104.12 | 22.3 |
| 8.9 | 1.87 | 2.38 | 2.05 | 0.12 | 0.12 | -0.32 | 4.30 | 4.53 | 4.44 | -0.40 | -0.60 | -0.40 | 1.870 | 1.182 | 106.66 | 22.3 |
| 9.0 | 1.63 | 2.01 | 2.01 | 0.07 | 0.23 | -0.17 | 3.63 | 3.77 | 3.76 | -0.19 | -0.24 | -0.46 | 1.740 | 1.069 | 97.54 | 19.6 |
| 9.1 | 1.54 | 1.77 | 1.61 | 0.16 | 0.23 | -0.12 | 3.64 | 3.81 | 4.05 | -0.21 | -0.19 | -0.17 | 1.705 | 1.124 | 103.69 | 20.6 |
| 9.2 | 1.80 | 2.21 | 1.72 | 0.15 | -0.04 | -0.31 | 3.69 | 4.00 | 3.94 | -0.17 | -0.40 | -0.18 | 1.766 | 1.098 | 102.40 | 20.3 |
| 9.3 | 1.86 | 2.17 | 1.68 | 0.02 | -0.04 | -0.33 | 3.71 | 4.14 | 3.65 | -0.15 | -0.06 | -0.36 | 1.759 | 1.091 | 102.83 | 20.1 |
| 9.4 | 1.83 | 1.70 | 1.68 | 0.02 | 0.00 | -0.31 | 3.57 | 3.83 | 3.53 | -0.30 | -0.13 | -0.55 | 1.699 | 1.071 | 102.07 | 19.3 |
| 9.5 | 1.34 | 1.53 | 1.78 | 0.16 | -0.31 | -0.04 | 3.75 | 3.89 | 3.56 | -0.42 | -0.22 | -0.58 | 1.672 | 1.117 | 107.54 | 20.2 |
| 9.6 | 1.44 | 1.23 | 1.39 | 0.21 | -0.05 | -0.03 | 3.79 | 4.11 | 4.04 | -0.01 | -0.35 | -0.57 | 1.667 | 1.194 | 116.21 | 21.8 |
| 9.7 | 1.36 | 1.35 | 1.22 | 0.10 | 0.06 | 0.04 | 3.35 | 3.65 | 3.38 | -0.30 | -0.31 | -0.28 | 1.583 | 1.093 | 107.47 | 19.4 |
| 9.8 | 1.32 | 1.02 | 1.47 | 0.10 | -0.08 | 0.13 | 3.60 | 3.41 | 3.34 | -0.06 | -0.30 | -0.34 | 1.573 | 1.096 | 108.91 | 19.6 |
| 9.9 | 1.15 | 1.27 | 1.51 | -0.03 | 0.09 | 0.10 | 3.31 | 3.36 | 3.25 | -0.10 | -0.42 | -0.27 | 1.559 | 1.060 | 106.35 | 18.7 |
| 10.0 | 1.12 | 0.90 | 1.41 | -0.02 | -0.07 | 0.11 | 3.47 | 3.41 | 3.66 | -0.27 | -0.12 | -0.21 | 1.556 | 1.129 | 114.48 | 20.3 |
| 10.1 | 1.13 | 1.17 | 1.59 | 0.04 | -0.12 | -0.08 | 3.05 | 3.15 | 3.25 | -0.25 | -0.36 | -0.37 | 1.534 | 1.027 | 105.17 | 17.9 |
| 10.2 | 1.33 | 1.25 | 1.63 | -0.02 | -0.19 | 0.18 | 3.01 | 3.04 | 3.19 | -0.32 | -0.31 | -0.26 | 1.547 | 0.996 | 102.94 | 17.2 |
| 10.3 | 1.23 | 1.18 | 1.50 | 0.11 | 0.22 | 0.06 | 2.98 | 3.17 | 3.48 | -0.36 | -0.46 | -0.22 | 1.544 | 1.040 | 108.61 | 18.2 |
| 10.4 | 1.29 | 1.09 | 1.40 | 0.25 | 0.15 | 0.03 | 3.24 | 2.94 | 3.49 | -0.28 | -0.23 | -0.23 | 1.536 | 1.049 | 110.61 | 18.4 |
| 10.5 | 1.21 | 1.04 | 1.25 | 0.19 | -0.03 | 0.11 | 3.22 | 3.10 | 3.47 | -0.28 | -0.24 | -0.28 | 1.522 | 1.073 | 114.15 | 18.9 |
| 10.6 | 1.03 | 1.10 | 1.37 | 0.32 | 0.22 | 0.01 | 3.15 | 2.75 | 3.77 | -0.42 | -0.19 | -0.09 | 1.516 | 1.063 | 114.18 | 18.7 |
| 10.7 | 1.07 | 1.31 | 0.96 | 0.37 | 0.10 | 0.01 | 2.64 | 2.76 | 3.44 | -0.35 | -0.19 | -0.23 | 1.460 | 1.009 | 109.47 | 17.5 |
| 10.8 | 1.10 | 1.21 | 0.61 | 0.45 | 0.01 | 0.05 | 2.95 | 3.00 | 3.33 | -0.18 | -0.25 | -0.35 | 1.451 | 1.065 | 116.56 | 18.9 |
| 10.9 | 0.83 | 0.86 | 0.72 | 0.40 | 0.10 | -0.03 | 3.23 | 2.98 | 3.12 | -0.06 | -0.27 | -0.21 | 1.417 | 1.097 | 121.23 | 19.6 |
| 11.0 | 0.78 | 1.06 | 0.99 | 0.40 | 0.05 | 0.10 | 2.91 | 2.94 | 3.26 | -0.10 | -0.37 | -0.45 | 1.436 | 1.057 | 117.80 | 18.6 |
| 11.1 | 0.80 | 1.15 | 0.65 | 0.35 | 0.33 | 0.20 | 2.62 | 2.60 | 2.98 | -0.09 | -0.32 | -0.27 | 1.367 | 1.001 | 112.61 | 17.5 |
| 11.2 | 0.70 | 1.10 | 0.72 | 0.35 | 0.15 | 0.32 | 2.58 | 2.72 | 2.89 | 0.02 | -0.20 | -0.21 | 1.360 | 1.003 | 113.90 | 17.6 |
| 11.3 | 0.72 | 1.14 | 0.75 | 0.29 | 0.19 | 0.12 | 2.67 | 2.97 | 2.92 | -0.05 | -0.15 | -0.10 | 1.389 | 1.028 | 117.70 | 18.0 |
| 11.4 | 1.00 | 0.92 | 0.90 | 0.37 | 0.24 | 0.14 | 2.56 | 3.10 | 2.98 | -0.08 | -0.25 | -0.18 | 1.409 | 1.022 | 118.12 | 17.9 |
| 11.5 | 0.89 | 0.89 | 0.67 | 0.46 | 0.24 | 0.22 | 2.48 | 2.68 | 2.92 | 0.14 | -0.28 | -0.18 | 1.347 | 1.000 | 116.56 | 17.6 |
| 11.6 | 0.94 | 0.98 | 0.60 | 0.41 | 0.25 | 0.14 | 2.48 | 2.66 | 2.80 | 0.12 | -0.03 | -0.14 | 1.344 | 0.984 | 115.67 | 17.2 |
| 11.7 | 0.87 | 0.77 | 0.44 | 0.29 | 0.19 | 0.28 | 2.38 | 2.78 | 2.72 | 0.14 | -0.08 | -0.11 | 1.305 | 1.006 | 119.24 | 17.7 |
| 11.8 | 0.92 | 0.84 | 0.65 | 0.25 | 0.25 | 0.19 | 2.36 | 2.55 | 2.68 | 0.12 | -0.09 | -0.09 | 1.315 | 0.961 | 114.93 | 16.5 |
| 11.9 | 1.07 | 0.70 | 0.48 | 0.23 | 0.22 | 0.13 | 2.33 | 2.74 | 2.66 | 0.20 | -0.15 | -0.12 | 1.310 | 0.984 | 118.64 | 17.0 |
| 12.0 | 0.89 | 0.69 | 0.55 | 0.23 | 0.26 | 0.17 | 2.31 | 2.46 | 2.54 | 0.06 | -0.06 | -0.18 | 1.275 | 0.956 | 116.25 | 16.5 |
| 12.1 | 1.08 | 0.79 | 0.57 | 0.25 | 0.17 | 0.23 | 2.45 | 2.53 | 2.61 | 0.15 | -0.06 | -0.14 | 1.317 | 0.961 | 117.83 | 16.6 |
| 12.2 | 1.23 | 0.92 | 0.63 | 0.30 | 0.14 | 0.14 | 2.46 | 2.58 | 2.34 | 0.18 | -0.04 | -0.07 | 1.333 | 0.922 | 114.02 | 15.6 |
| 12.3 | 1.07 | 0.73 | 0.76 | 0.18 | 0.23 | 0.22 | 2.29 | 2.41 | 2.36 | 0.17 | -0.13 | -0.13 | 1.296 | 0.909 | 113.30 | 15.2 |
| 12.4 | 1.12 | 0.65 | 0.57 | 0.14 | 0.27 | 0.20 | 2.47 | 2.30 | 2.42 | 0.15 | 0.01 | -0.04 | 1.285 | 0.933 | 117.23 | 16.0 |
| 12.5 | 1.19 | 0.70 | 0.72 | 0.28 | 0.22 | 0.22 | 2.35 | 2.16 | 2.19 | 0.20 | 0.05 | -0.01 | 1.278 | 0.874 | 110.77 | 14.6 |
| 12.6 | 0.96 | 0.68 | 0.50 | 0.13 | 0.21 | 0.19 | 2.58 | 2.21 | 2.34 | 0.34 | 0.00 | 0.06 | 1.264 | 0.939 | 119.95 | 16.1 |
| 12.7 | 0.99 | 0.77 | 0.67 | 0.10 | 0.21 | 0.12 | 2.69 | 2.30 | 2.36 | 0.31 | 0.04 | -0.05 | 1.302 | 0.941 | 121.07 | 15.9 |
| 12.8 | 0.87 | 0.74 | 0.51 | 0.04 | 0.21 | 0.22 | 2.43 | 2.06 | 2.19 | 0.18 | 0.05 | -0.04 | 1.233 | 0.903 | 117.21 | 15.2 |
| 12.9 | 0.97 | 0.85 | 0.66 | 0.10 | 0.21 | 0.19 | 2.64 | 2.24 | 2.07 | 0.25 | 0.06 | 0.07 | 1.282 | 0.903 | 118.12 | 15.0 |
| 13.0 | 0.76 | 0.90 | 0.70 | 0.13 | 0.16 | 0.18 | 2.41 | 2.04 | 2.16 | 0.21 | 0.19 | 0.04 | 1.251 | 0.881 | 116.04 | 14.5 |
| 13.1 | 0.76 | 0.88 | 0.67 | 0.04 | 0.10 | 0.24 | 2.31 | 2.14 | 2.16 | 0.39 | 0.05 | 0.04 | 1.246 | 0.884 | 117.35 | 14.5 |
| 13.2 | 0.71 | 0.83 | 0.61 | -0.08 | 0.10 | 0.19 | 2.29 | 2.07 | 2.13 | 0.25 | 0.03 | 0.04 | 1.224 | 0.884 | 118.26 | 14.6 |
| 13.3 | 0.74 | 0.87 | 0.56 | -0.09 | 0.08 | 0.18 | 2.44 | 2.11 | 2.26 | 0.19 | 0.05 | 0.06 | 1.246 | 0.911 | 122.82 | 15.3 |
| 13.4 | 0.77 | 0.91 | 0.49 | -0.08 | 0.12 | 0.17 | 2.42 | 2.30 | 2.11 | 0.18 | 0.04 | 0.07 | 1.247 | 0.913 | 124.00 | 15.4 |
| 13.5 | 0.78 | 0.90 | 0.68 | 0.03 | 0.11 | 0.25 | 2.51 | 2.26 | 1.92 | 0.22 | 0.05 | 0.16 | 1.255 | 0.888 | 121.45 | 14.6 |
| 13.6 | 0.68 | 0.82 | 0.63 | -0.13 | 0.15 | 0.16 | 2.23 | 2.12 | 2.00 | 0.20 | 0.06 | 0.27 | 1.214 | 0.873 | 120.31 | 14.3 |
| 13.7 | 0.59 | 0.63 | 0.57 | -0.08 | 0.17 | 0.07 | 2.37 | 2.26 | 1.97 | 0.17 | 0.12 | 0.23 | 1.199 | 0.917 | 127.38 | 15.5 |
| 13.8 | 0.55 | 0.86 | 0.45 | -0.04 | 0.09 | -0.01 | 2.55 | 2.09 | 2.11 | 0.21 | 0.09 | 0.13 | 1.215 | 0.926 | 129.50 | 15.7 |
| 13.9 | 0.53 | 0.83 | 0.59 | -0.04 | 0.02 | 0.00 | 2.26 | 2.16 | 1.83 | 0.16 | 0.18 | 0.15 | 1.190 | 0.874 | 123.19 | 14.4 |
| 14.0 | 0.52 | 0.80 | 0.65 | -0.14 | 0.03 | 0.06 | 2.29 | 2.10 | 1.93 | 0.20 | 0.10 | 0.15 | 1.197 | 0.880 | 124.81 | 14.5 |
| 14.1 | 0.55 | 0.78 | 0.58 | -0.09 | -0.03 | 0.04 | 2.09 | 2.17 | 1.82 | 0.09 | 0.09 | 0.19 | 1.175 | 0.864 | 123.43 | 14.2 |
| 14.2 | 0.35 | 0.54 | 0.60 | -0.12 | -0.01 | -0.07 | 2.30 | 2.15 | 1.96 | 0.12 | 0.07 | 0.21 | 1.160 | 0.921 | 132.50 | 15.8 |
| 14.3 | 0.58 | 0.75 | 0.66 | -0.11 | 0.05 | -0.03 | 2.14 | 2.11 | 2.03 | 0.12 | 0.05 | 0.14 | 1.195 | 0.876 | 126.93 | 14.4 |
| 14.4 | 0.69 | 0.89 | 0.63 | -0.03 | 0.11 | -0.10 | 2.14 | 2.00 | 1.77 | 0.10 | 0.10 | 0.10 | 1.192 | 0.827 | 120.72 | 13.2 |
| 14.5 | 0.57 | 0.80 | 0.70 | -0.03 | 0.06 | -0.04 | 2.08 | 2.04 | 1.77 | 0.10 | 0.11 | 0.02 | 1.177 | 0.834 | 122.56 | 13.4 |
| 14.6 | 0.42 | 0.81 | 0.75 | -0.02 | -0.02 | 0.03 | 2.42 | 2.34 | 2.02 | 0.17 | 0.18 | 0.07 | 1.227 | 0.920 | 136.18 | 15.4 |
| 15.0 | 0.36 | 0.58 | 0.70 | -0.15 | -0.07 | 0.03 | 1.99 | 2.03 | 1.76 | 0.22 | 0.06 | 0.13 | 1.129 | 0.854 | 129.78 | 14.2 |
| 15.5 | 0.44 | 0.56 | 0.63 | -0.21 | -0.04 | 0.02 | 1.99 | 1.96 | 1.74 | 0.22 | 0.15 | 0.05 | 1.121 | 0.845 | 132.81 | 14.0 |
| 16.0 | 0.27 | 0.31 | 0.60 | -0.31 | -0.17 | -0.07 | 1.80 | 1.88 | 1.70 | -0.04 | 0.08 | 0.01 | 1.055 | 0.850 | 137.90 | 15.2 |
| 16.5 | 0.28 | 0.44 | 0.60 | -0.23 | -0.13 | -0.12 | 1.54 | 1.73 | 1.67 | -0.10 | -0.01 | 0.02 | 1.035 | 0.794 | 132.85 | 13.8 |
| 17.0 | 0.28 | 0.36 | 0.49 | -0.19 | -0.15 | -0.03 | 1.48 | 1.73 | 1.63 | -0.16 | 0.01 | -0.04 | 1.008 | 0.801 | 138.01 | 14.1 |
| 17.5 | 0.46 | 0.50 | 0.66 | -0.22 | -0.12 | -0.12 | 1.52 | 1.71 | 1.65 | -0.19 | -0.12 | -0.06 | 1.062 | 0.767 | 135.97 | 12.7 |
| 18.0 | 0.40 | 0.38 | 0.67 | -0.11 | -0.07 | -0.07 | 1.41 | 1.65 | 1.59 | -0.25 | -0.09 | -0.02 | 1.025 | 0.755 | 137.70 | 12.5 |
| 18.5 | 0.41 | 0.33 | 0.48 | -0.12 | -0.02 | -0.06 | 1.51 | 1.62 | 1.73 | -0.25 | -0.08 | -0.03 | 1.020 | 0.795 | 149.01 | 13.6 |
| 19.0 | 0.38 | 0.35 | 0.50 | -0.05 | -0.10 | -0.05 | 1.38 | 1.48 | 1.53 | -0.23 | -0.14 | -0.10 | 0.982 | 0.746 | 143.61 | 12.6 |
| 19.5 | 0.30 | 0.17 | 0.38 | -0.04 | -0.05 | -0.01 | 1.36 | 1.46 | 1.66 | -0.18 | -0.13 | -0.11 | 0.950 | 0.786 | 155.25 | 14.2 |
| 20.0 | 0.28 | 0.14 | 0.25 | 0.03 | -0.05 | 0.00 | 1.35 | 1.29 | 1.58 | -0.17 | -0.19 | -0.06 | 0.908 | 0.775 | 157.20 | 14.5 |
| 20.5 | 0.15 | 0.07 | 0.08 | 0.04 | 0.01 | -0.03 | 1.35 | 1.37 | 1.52 | -0.24 | -0.17 | -0.04 | 0.872 | 0.811 | 168.52 | 16.2 |
| 21.0 | 0.14 | 0.17 | 0.10 | 0.11 | 0.08 | 0.00 | 1.31 | 1.17 | 1.47 | -0.13 | -0.16 | -0.08 | 0.855 | 0.771 | 164.09 | 15.1 |
| 21.5 | 0.09 | 0.08 | -0.06 | 0.08 | 0.08 | 0.01 | 1.18 | 1.13 | 1.38 | -0.14 | -0.13 | -0.07 | 0.797 | 0.772 | 168.15 | 16.5 |
| 22.0 | 0.06 | 0.08 | -0.05 | 0.11 | 0.07 | 0.04 | 1.01 | 1.02 | 1.17 | -0.09 | -0.04 | -0.08 | 0.740 | 0.719 | 160.40 | 16.4 |
| 22.5 | 0.03 | -0.01 | -0.13 | 0.10 | 0.05 | 0.04 | 1.02 | 1.02 | 1.13 | -0.11 | -0.03 | -0.04 | 0.715 | 0.740 | 168.71 | 17.9 |
| 23.0 | 0.00 | -0.02 | -0.17 | 0.11 | 0.03 | 0.05 | 0.95 | 0.92 | 1.06 | -0.03 | -0.04 | 0.02 | 0.677 | 0.723 | 168.49 | 18.8 |
| 23.5 | 0.00 | -0.07 | -0.17 | 0.10 | 0.06 | 0.03 | 0.80 | 0.83 | 0.87 | -0.04 | -0.07 | 0.02 | 0.615 | 0.678 | 161.37 | 19.8 |
| 24.0 | 0.02 | -0.03 | -0.12 | 0.12 | 0.05 | 0.06 | 0.72 | 0.72 | 0.74 | -0.03 | -0.04 | 0.01 | 0.586 | 0.621 | 151.06 | 19.3 |

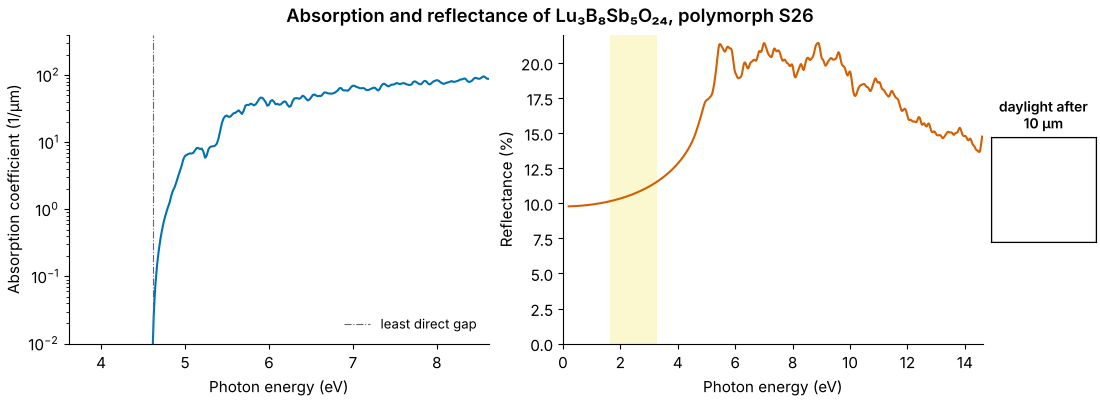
The absorption coefficient of the mean permittivity (left), and the reflectance face on as a mean over polarisations, smoothed by 0.05 eV (middle), moved up by 0.79 eV to HSE06's gap. Yellow marks the visible range. The square is the colour of daylight after 10 µm of the crystal, with no loss to reflection.

Daylight that has passed 10 µm of the crystal has the CIELAB coordinates L* 100, a* 0, b* 0, which is colourless. With no shift it has L* 100, a* 0, b* 0, which is colourless. Daylight and the eye are the CIE's standards, D65 and the observer of 1931.

These are the most prominent peaks of the mean ε₂ between bands below 15 eV, after smoothing by 0.1 eV. The shares are those of the transitions within 0.25 eV of each, by the shells on which they start and end.

| Energy (eV) | ε₂ | Largest shares |
| --- | --- | --- |
| 8.82 | 4.16 | O p → Sb p 20%, O p → Lu d 15% and O p → O p 14% |

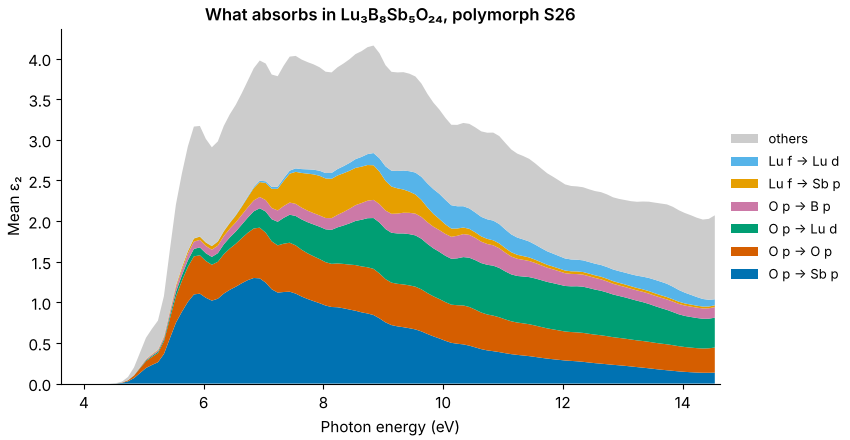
The mean ε₂, moved up by 0.79 eV to HSE06's gap, smoothed by 0.1 eV and split by the shells on which its transitions start and end. The shares are those at the coarser mesh's points, by the states' weights in the atoms' spheres.

#### Energy loss and films

A fast electron loses energy in proportion to −Im(1/ε), which peaks at a plasmon, where ε₁ passes through zero. A peak at which ε₁ stays far from zero comes from transitions between bands, and the main plasmon can lie above the range shown. Local fields, which are left out, move such peaks, and transitions above 30 eV count here only by their static part. The curve is highest near the end of its range, and isn't reliable there, since local fields can damp such a rise strongly and the calculated bands are running out.

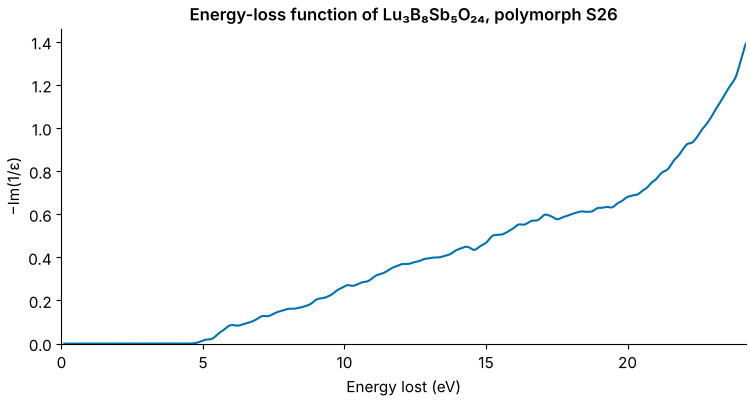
The loss function of the mean permittivity, as fast electrons would see it at small angles, moved up by 0.79 eV to HSE06's gap, smoothed by 0.1 eV.

A free-standing film of thickness d passes the share |(1 − r²) e^(iδ) / (1 − r² e^(2iδ))|² of the light, with r = (√ε − 1)/(√ε + 1) and δ = 2π √ε d/λ. The table gives it in %, for the mean permittivity.

| Wavelength (nm) | 50 nm | 200 nm | 1000 nm |
| --- | --- | --- | --- |
| 193 | 6.7 | 0.0 | 0.0 |
| 248 | 65.7 | 21.5 | 0.1 |
| 355 | 63.5 | 70.5 | 62.7 |
| 405 | 63.6 | 99.9 | 97.2 |
| 486 | 66.9 | 68.5 | 92.2 |
| 589 | 72.1 | 72.5 | 69.6 |
| 656 | 75.3 | 86.6 | 97.4 |
| 1064 | 87.6 | 77.7 | 69.8 |
| 1550 | 93.5 | 67.3 | 67.5 |
| 2500 | 97.3 | 75.5 | 67.7 |

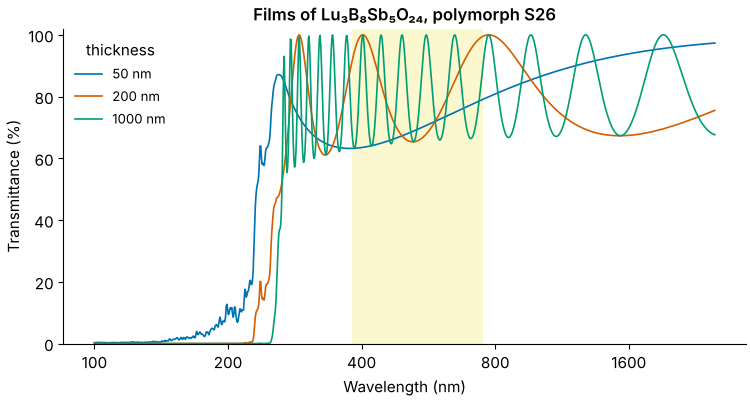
The transmittance of free-standing films of fine grains, with their interference fringes, moved up by 0.79 eV to HSE06's gap. Yellow marks the visible range.

#### Refractive index

Under the gap the principal indices are the roots of the tensor's eigenvalues, and the birefringence is the greatest less the least. The lattice's part, which lowers the index in the infrared, is left out.

| Wavelength (nm) | Least | Middle | Greatest | Mean | Birefringence |
| --- | --- | --- | --- | --- | --- |
| 355 | 2.008 | 2.058 | 2.084 | 2.050 | 0.076 |
| 405 | 1.970 | 2.018 | 2.042 | 2.010 | 0.072 |
| 486 | 1.937 | 1.983 | 2.006 | 1.975 | 0.069 |
| 589 | 1.915 | 1.960 | 1.982 | 1.952 | 0.067 |
| 656 | 1.907 | 1.951 | 1.973 | 1.944 | 0.066 |
| 1064 | 1.886 | 1.930 | 1.951 | 1.922 | 0.065 |
| 1550 | 1.879 | 1.923 | 1.944 | 1.915 | 0.064 |
| 2500 | 1.876 | 1.920 | 1.940 | 1.912 | 0.064 |
| 5000 | 1.874 | 1.918 | 1.938 | 1.910 | 0.064 |

The Abbe number is (n₅₈₉ − 1)/(n₄₈₆ − n₆₅₆) = 0.9524/0.03161 = 30. Infrared phonons and excitons, which are missing, would both lower it.

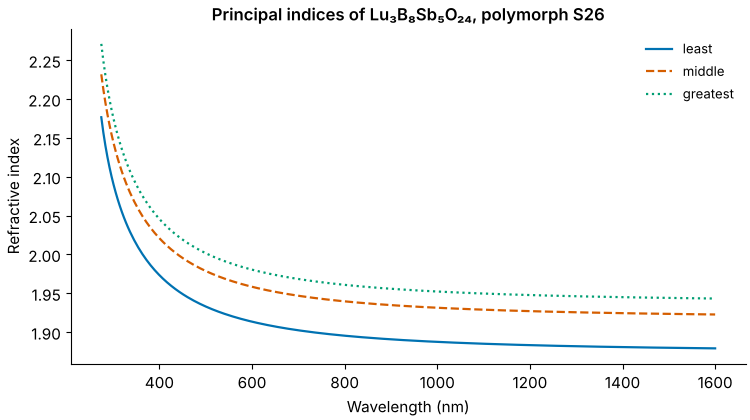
The three principal refractive indices where the crystal doesn't absorb by direct transitions, moved up by 0.79 eV to HSE06's gap. The lattice's part is left out.

Up to 3.46 eV the mean permittivity fits Sellmeier's form n² = 2.0597 + 1.5879 λ²/(λ² − 0.03263), with λ in µm, and misses by 2.5e-04 as a root mean square. From it come the group index, n − λ dn/dλ, and the dispersion of the group velocity, λ³/(2πc²) d²n/dλ². The lattice's part, which turns the dispersion negative in the infrared, is left out.

| Wavelength (nm) | Index | Group index | Dispersion (fs²/mm) |
| --- | --- | --- | --- |
| 405 | 2.010 | 2.255 | 680 |
| 486 | 1.975 | 2.125 | 459 |
| 589 | 1.953 | 2.046 | 327 |
| 656 | 1.944 | 2.016 | 277 |
| 1064 | 1.922 | 1.947 | 148 |
| 1550 | 1.916 | 1.927 | 97 |
| 2500 | 1.912 | 1.916 | 59 |

#### Excitons

The gap is indirect, so this is the exciton between the two band edges, and not the one that light makes directly. The band structure's run gave the edges' curvatures along x, y and z, as inverse masses in units of the free electron's: 0.640, 0.430, 0.625 for holes and 0.388, 0.168, 0.787 for electrons. Their means are 0.565 and 0.448, so the reduced mass is μ = 1/(0.565 + 0.448) = 0.987. With the electronic permittivity ε = 3.65, the hydrogen model binds an exciton by 13.606 eV × μ/ε² = 1010 meV, at a radius of 0.529 Å × ε/μ = 2.0 Å. That radius is under 8 Å, the least at which the model is trusted here, so the number only says that the exciton is tightly bound.

#### Error bars

Each value was found again from the coarser mesh's spectrum, and with the gap raised by its own error bar. Its error bar is the root of the sum of the two changes' squares. That covers the sampling of the Brillouin zone alone. The last column has each value with r²SCAN+rVV10's own gap, and so shows how much it hangs on the functional. Neither covers excitons, local fields or the lattice's motion.

|  | Finer mesh | Coarser mesh | Gap raised by its error bar | ± | With no shift |
| --- | --- | --- | --- | --- | --- |
| Mean electronic permittivity after the shift | 3.647 | 3.647 | 3.622 | 0.026 | 3.890 |
| Least principal permittivity | 3.512 | 3.513 | 3.487 | 0.024 | 3.741 |
| Greatest principal permittivity | 3.754 | 3.752 | 3.728 | 0.027 | 4.009 |
| Mean index at 589 nm | 1.9524 | 1.9523 | 1.9442 | 0.0083 | 2.0323 |
| Birefringence at 589 nm without local fields | 0.0671 | 0.0660 | 0.0665 | 0.0012 | 0.0731 |
| Abbe number | 30.1 | 30.1 | 31.1 | 1.0 | 22.1 |
| Energy at which absorption first reaches 1 per µm (eV) | 4.788 | 4.772 | 4.879 | 0.092 | 4.024 |
| Absorption 0.5 eV above the least direct gap (1/µm) | 7.55 | 7.30 | 7.66 | 0.27 | 6.31 |
| Absorption 1 eV above the least direct gap (1/µm) | 28.55 | 32.52 | 28.90 | 3.99 | 24.27 |
| Reflectance at 589 nm (%) | 10.41 | 10.41 | 10.28 | 0.12 | 11.59 |

The error bar of HSE06's gaps is the 0.0932 eV between its two meshes, and covers the mesh alone.

#### Limits

The least gap is 0.06 eV under the least direct one, and absorption between the two, which needs a phonon, is left out.

The shift rests on HSE06. Another hybrid can give another gap, which the error bars don't cover.

The exciton's radius is too small for the hydrogen model, so its binding is only a rough size.

Local fields differ between the axes, so they can change the birefringence by far more than its error bar here. A self-consistent response to a field includes them, and this spectrum doesn't.



Further known sources of error: the limited number of empty bands.

## Carrier masses of Lu3B8Sb5O24 (S26)

The bands are VASP's, in r²SCAN, with a Hubbard U where the polymorph has one.

The values are those of state S26, which stands for the polymorph.

### The bands

The cell, in Å, is the one relaxed in r²SCAN+rVV10, with 40 atoms. Tensors below are in its Cartesian frame, directions in square brackets are the nearest short multiples of its vectors, within 8°, and k-points are fractions of its reciprocal vectors.

```
    8.1103    -0.0255    -0.0098
    2.5526     7.6412    -0.0027
    2.4658     1.8879     7.6553
```

The density was found in r²SCAN without spin–orbit coupling, in VASP, with plane waves to 500 eV on a 4×4×4 mesh. rVV10, which serves the forces, is left out.

VASP printed these iterations, with the energy, its change and the residuals:

```
       N       E                     dE             d eps       ncg     rms          rms(c)
DAV:   1    -0.543104820023E+03   -0.54310E+03   -0.71854E+00 23624   0.275E+01    0.254E+00
DAV:   2    -0.543100291969E+03    0.45281E-02   -0.14101E+00 23920   0.202E+01    0.121E+00
DAV:   3    -0.543118784085E+03   -0.18492E-01   -0.40850E-01 23928   0.990E+00    0.775E-01
DAV:   4    -0.543151031047E+03   -0.32247E-01   -0.33206E-01 23312   0.601E+00    0.649E-01
DAV:   5    -0.543163980540E+03   -0.12949E-01   -0.15848E-01 21992   0.473E+00    0.443E-01
DAV:   6    -0.543170445751E+03   -0.64652E-02   -0.71940E-02 20608   0.460E+00    0.215E-01
DAV:   7    -0.543184566223E+03   -0.14120E-01   -0.14570E-01 24296   0.206E+00    0.227E-01
DAV:   8    -0.543193251692E+03   -0.86855E-02   -0.87213E-02 22176   0.101E+00    0.163E-01
DAV:   9    -0.543194871927E+03   -0.16202E-02   -0.16335E-02 21144   0.515E-01    0.176E-01
DAV:  10    -0.543195252431E+03   -0.38050E-03   -0.37369E-03 19152   0.285E-01    0.177E-01
DAV:  11    -0.543195258504E+03   -0.60733E-05   -0.48226E-04 15200   0.496E-01    0.172E-01
DAV:  12    -0.543195382623E+03   -0.12412E-03   -0.65634E-04 13448   0.167E+00    0.181E-01
DAV:  13    -0.543195821015E+03   -0.43839E-03   -0.94513E-04 18168   0.139E+00    0.221E-01
DAV:  14    -0.543195962248E+03   -0.14123E-03   -0.14193E-03 18832   0.254E-01    0.215E-01
DAV:  15    -0.543195959478E+03    0.27706E-05   -0.19078E-04 11496   0.311E-01    0.211E-01
DAV:  16    -0.543196028973E+03   -0.69496E-04   -0.32990E-04 11528   0.583E-01    0.226E-01
DAV:  17    -0.543195813340E+03    0.21563E-03   -0.28028E-04 11904   0.548E-01    0.186E-01
DAV:  18    -0.543195803688E+03    0.96524E-05   -0.20088E-04 10760   0.221E-01    0.174E-01
DAV:  19    -0.543195817680E+03   -0.13992E-04   -0.27174E-04 10648   0.163E-01    0.171E-01
DAV:  20    -0.543195879232E+03   -0.61552E-04   -0.37285E-04 12976   0.195E-01    0.183E-01
DAV:  21    -0.543195872089E+03    0.71431E-05   -0.93836E-05  9656   0.201E-01    0.175E-01
DAV:  22    -0.543195827398E+03    0.44692E-04   -0.14751E-04 11192   0.644E-01    0.150E-01
DAV:  23    -0.543195852928E+03   -0.25530E-04   -0.76132E-05  9408   0.236E-01    0.147E-01
DAV:  24    -0.543195855794E+03   -0.28665E-05   -0.77550E-05  9112   0.100E-01
   1 F= -.54319586E+03 E0= -.54319586E+03  d E =-.373388E-15
```

Transport needs the bands' slopes within a few kT of each edge, which a uniform mesh smooths over where a valley is narrow. So the levels were found on a 6×6×6 mesh, and its spacing was then halved, up to three times, wherever a band bends sharply near an edge. That gave 175 distinct k-points, 112 of them on the uniform mesh. 9 valence and 5 conduction bands come within 1.2 eV of the edges, and BoltzTraP2 fitted each by a Fourier series that reaches 85 Å in real space. The density, the levels and the fit took 11618 s on 16 CPUs (AMD EPYC).

These are the levels in eV that VASP returned at the 160 k-points that come nearest to either edge, with the nearest first. V1 is the highest valence level and C1 the lowest conduction level.

| k | V3 | V2 | V1 | C1 | C2 | C3 |
| --- | --- | --- | --- | --- | --- | --- |
| (0, 0.5, 0) | 2.5859 | 2.8429 | 3.1221 | 6.9806 | 7.6972 | 7.7356 |
| (0, 0, 0) | 2.6173 | 2.7614 | 2.9100 | 6.8911 | 7.5652 | 7.6561 |
| (0, 0.083, 0) | 2.6259 | 2.7573 | 2.9343 | 6.8957 | 7.5711 | 7.6686 |
| (0.083, 0.083, 0) | 2.6151 | 2.7609 | 2.9133 | 6.8966 | 7.5827 | 7.6784 |
| (0.083, 0, 0) | 2.6296 | 2.7541 | 2.9075 | 6.8974 | 7.5714 | 7.6643 |
| (0, 0.083, 0.083) | 2.6415 | 2.7528 | 2.9207 | 6.8991 | 7.5561 | 7.6730 |
| (0.083, 0.167, 0.083) | 2.6429 | 2.7564 | 2.9482 | 6.9009 | 7.5753 | 7.7174 |
| (0, 0.417, 0) | 2.5891 | 2.8371 | 3.1122 | 6.9728 | 7.6851 | 7.7341 |
| (0.083, 0.083, 0.083) | 2.6287 | 2.7549 | 2.9085 | 6.9020 | 7.5721 | 7.6755 |
| (0, 0.5, 0.083) | 2.5860 | 2.8382 | 3.1098 | 6.9909 | 7.6748 | 7.7120 |
| (0, 0.167, 0.083) | 2.6443 | 2.7646 | 2.9672 | 6.9034 | 7.5531 | 7.7137 |
| (0, 0, 0.083) | 2.6136 | 2.7589 | 2.9068 | 6.9049 | 7.5709 | 7.6547 |
| (0.083, 0.167, 0) | 2.6224 | 2.7605 | 2.9582 | 6.9050 | 7.6060 | 7.7119 |
| (0.083, 0.5, 0.083) | 2.5929 | 2.8364 | 3.1077 | 6.9817 | 7.6970 | 7.7371 |
| (0.083, 0.5, 0) | 2.5905 | 2.8368 | 3.1076 | 6.9821 | 7.6858 | 7.7246 |
| (0.083, −0.083, 0) | 2.6415 | 2.7509 | 2.9430 | 6.9070 | 7.5712 | 7.6751 |
| (0.083, −0.417, 0.083) | 2.5879 | 2.8319 | 3.1060 | 6.9972 | 7.6861 | 7.7446 |
| (0, 0.167, 0) | 2.6256 | 2.7676 | 2.9855 | 6.9090 | 7.5883 | 7.7021 |
| (0.083, 0, −0.083) | 2.6287 | 2.7536 | 2.8961 | 6.9093 | 7.5742 | 7.6667 |
| (0.083, −0.083, −0.083) | 2.6553 | 2.7450 | 2.9241 | 6.9097 | 7.5563 | 7.6810 |
| (0.167, 0.083, 0) | 2.6255 | 2.7542 | 2.8860 | 6.9098 | 7.6036 | 7.7023 |
| (0.083, −0.417, 0) | 2.5871 | 2.8379 | 3.1033 | 6.9813 | 7.6550 | 7.7316 |
| (0, 0.417, −0.083) | 2.5864 | 2.8276 | 3.1031 | 7.0001 | 7.6824 | 7.7304 |
| (0.083, 0.25, 0.083) | 2.6362 | 2.7783 | 3.0030 | 6.9103 | 7.5924 | 7.7646 |
| (0.167, 0.167, 0.083) | 2.6389 | 2.7488 | 2.9153 | 6.9120 | 7.6063 | 7.7345 |
| (0.167, 0.167, 0) | 2.6201 | 2.7551 | 2.9149 | 6.9121 | 7.6287 | 7.7347 |
| (0.083, 0, 0.083) | 2.6212 | 2.7500 | 2.9120 | 6.9128 | 7.5808 | 7.6551 |
| (0.167, 0.25, 0.083) | 2.6457 | 2.7571 | 2.9656 | 6.9157 | 7.6277 | 7.7763 |
| (0.167, 0, 0) | 2.6539 | 2.7371 | 2.8996 | 6.9164 | 7.5897 | 7.6863 |
| (0, 0.25, 0.083) | 2.6237 | 2.7961 | 3.0204 | 6.9177 | 7.5637 | 7.7612 |
| (0.167, 0.083, 0.083) | 2.6347 | 2.7459 | 2.8900 | 6.9181 | 7.5966 | 7.6938 |
| (0.083, 0.083, −0.083) | 2.5970 | 2.7603 | 2.9096 | 6.9187 | 7.6006 | 7.6777 |
| (0, 0.083, −0.083) | 2.6028 | 2.7563 | 2.9382 | 6.9200 | 7.5959 | 7.6613 |
| (0.083, 0.25, 0) | 2.6212 | 2.7766 | 3.0122 | 6.9223 | 7.6391 | 7.7452 |
| (0.083, −0.167, 0) | 2.6237 | 2.7765 | 2.9934 | 6.9238 | 7.5796 | 7.7087 |
| (0.167, 0.25, 0) | 2.6299 | 2.7577 | 2.9636 | 6.9239 | 7.6625 | 7.7554 |
| (0, 0.167, 0.167) | 2.6562 | 2.7525 | 2.9374 | 6.9249 | 7.5290 | 7.7088 |
| (0.167, 0, −0.083) | 2.6513 | 2.7356 | 2.8843 | 6.9263 | 7.5939 | 7.6852 |
| (0.167, 0.083, −0.083) | 2.6132 | 2.7544 | 2.8744 | 6.9279 | 7.6171 | 7.6991 |
| (0, 0.25, 0) | 2.6117 | 2.7943 | 3.0391 | 6.9295 | 7.6152 | 7.7394 |
| (0, 0.333, 0) | 2.5981 | 2.8201 | 3.0834 | 6.9531 | 7.6500 | 7.7472 |
| (0.167, −0.083, 0) | 2.6450 | 2.7512 | 2.9381 | 6.9300 | 7.5833 | 7.6958 |
| (0.25, 0.167, 0) | 2.6302 | 2.7476 | 2.8651 | 6.9302 | 7.6528 | 7.7590 |
| (0.083, −0.083, 0.083) | 2.6189 | 2.7500 | 2.9519 | 6.9316 | 7.5990 | 7.6589 |
| (0.167, 0, 0.083) | 2.6444 | 2.7342 | 2.9079 | 6.9325 | 7.5967 | 7.6735 |
| (0.25, 0.25, 0.083) | 2.6531 | 2.7376 | 2.9129 | 6.9335 | 7.6566 | 7.7900 |
| (0.167, −0.083, −0.083) | 2.6504 | 2.7446 | 2.9177 | 6.9336 | 7.5739 | 7.6969 |
| (0.25, 0.25, 0) | 2.6366 | 2.7423 | 2.8994 | 6.9347 | 7.6741 | 7.7605 |
| (0.25, 0.083, 0) | 2.6506 | 2.7366 | 2.8619 | 6.9350 | 7.6320 | 7.7321 |
| (0.25, 0.167, 0.083) | 2.6458 | 2.7390 | 2.8749 | 6.9359 | 7.6367 | 7.7628 |
| (0.167, 0.167, 0.167) | 2.6541 | 2.7361 | 2.9038 | 6.9365 | 7.5912 | 7.7264 |
| (0.083, 0.167, −0.083) | 2.5981 | 2.7581 | 2.9540 | 6.9372 | 7.6356 | 7.7036 |
| (0, 0.5, 0.167) | 2.5867 | 2.8249 | 3.0736 | 7.0207 | 7.5929 | 7.7050 |
| (0.167, 0.167, −0.083) | 2.5998 | 2.7538 | 2.9022 | 6.9396 | 7.6474 | 7.7199 |
| (0.167, 0.333, 0.167) | 2.6410 | 2.7819 | 3.0016 | 6.9426 | 7.6100 | 7.8015 |
| (0, 0.167, −0.083) | 2.6021 | 2.7635 | 2.9888 | 6.9427 | 7.6287 | 7.6866 |
| (0.167, 0.333, 0) | 2.6263 | 2.7775 | 3.0103 | 6.9439 | 7.6860 | 7.7448 |
| (0, 0, 0.167) | 2.6024 | 2.7515 | 2.8987 | 6.9454 | 7.5850 | 7.6481 |
| (0.167, 0.5, 0.167) | 2.6077 | 2.8179 | 3.0670 | 6.9939 | 7.6811 | 7.7500 |
| (0.25, 0.083, 0.083) | 2.6585 | 2.7285 | 2.8691 | 6.9466 | 7.6230 | 7.7258 |
| (0.25, 0, 0) | 2.6594 | 2.7316 | 2.8876 | 6.9467 | 7.6173 | 7.7170 |
| (0.167, 0.5, 0) | 2.6029 | 2.8190 | 3.0650 | 6.9853 | 7.6347 | 7.7430 |
| (0.167, −0.167, 0) | 2.6161 | 2.7843 | 2.9822 | 6.9483 | 7.5805 | 7.7311 |
| (0.25, 0.333, 0) | 2.6420 | 2.7489 | 2.9406 | 6.9484 | 7.6581 | 7.7605 |
| (0, 0.333, 0.167) | 2.6102 | 2.8146 | 3.0281 | 6.9537 | 7.5268 | 7.7902 |
| (0.333, 0.25, 0) | 2.6431 | 2.7329 | 2.8349 | 6.9539 | 7.6643 | 7.7696 |
| (0.167, −0.333, 0.167) | 2.5940 | 2.8008 | 3.0590 | 7.0443 | 7.6629 | 7.7586 |
| (0.083, −0.167, 0.083) | 2.6072 | 2.7698 | 3.0024 | 6.9555 | 7.6224 | 7.6844 |
| (0.333, 0.167, 0) | 2.6466 | 2.7352 | 2.8291 | 6.9579 | 7.6740 | 7.7726 |
| (0.333, 0.333, 0) | 2.6524 | 2.7244 | 2.8615 | 6.9589 | 7.6189 | 7.7720 |
| (0.333, 0.333, 0.083) | 2.6661 | 2.7229 | 2.8889 | 6.9612 | 7.6511 | 7.7699 |
| (0.167, −0.333, 0) | 2.5898 | 2.8237 | 3.0519 | 6.9845 | 7.5906 | 7.7798 |
| (0, 0.333, −0.167) | 2.5818 | 2.7911 | 3.0515 | 7.0524 | 7.6407 | 7.6965 |
| (0.167, 0, −0.167) | 2.6369 | 2.7271 | 2.8656 | 6.9627 | 7.6034 | 7.6634 |
| (0.25, 0, 0.083) | 2.6586 | 2.7270 | 2.8949 | 6.9627 | 7.6157 | 7.7066 |
| (0.25, 0.25, −0.083) | 2.6178 | 2.7396 | 2.8733 | 6.9634 | 7.6447 | 7.7456 |
| (0.333, 0.417, 0.083) | 2.6538 | 2.7428 | 2.9223 | 6.9684 | 7.6101 | 7.7809 |
| (0.333, 0.417, 0) | 2.6513 | 2.7335 | 2.8910 | 6.9715 | 7.5688 | 7.7791 |
| (0.167, 0, 0.167) | 2.6257 | 2.7290 | 2.9075 | 6.9723 | 7.6188 | 7.6527 |
| (0.333, 0.25, −0.083) | 2.6231 | 2.7307 | 2.8087 | 6.9723 | 7.6224 | 7.7692 |
| (0.167, −0.167, −0.167) | 2.6156 | 2.7593 | 2.9229 | 6.9743 | 7.5410 | 7.7103 |
| (0.417, 0.333, 0) | 2.6510 | 2.7157 | 2.8007 | 6.9746 | 7.5850 | 7.7798 |
| (0.417, 0.417, 0) | 2.6618 | 2.7043 | 2.8130 | 6.9775 | 7.5370 | 7.7696 |
| (0.333, 0, 0) | 2.6319 | 2.7476 | 2.8742 | 6.9834 | 7.6498 | 7.7485 |
| (0.5, 0.5, 0) | 2.6670 | 2.6916 | 2.7875 | 6.9845 | 7.5050 | 7.7605 |
| (0.25, 0.333, −0.083) | 2.6293 | 2.7394 | 2.9081 | 6.9850 | 7.5919 | 7.7681 |
| (0.333, 0.333, −0.083) | 2.6360 | 2.7207 | 2.8262 | 6.9850 | 7.5627 | 7.7745 |
| (0.417, 0.417, 0.083) | 2.6711 | 2.7060 | 2.8444 | 6.9863 | 7.5614 | 7.7698 |
| (0.333, 0.5, 0) | 2.6385 | 2.7534 | 2.9148 | 6.9873 | 7.5397 | 7.7777 |
| (0.333, 0.333, 0.167) | 2.6680 | 2.7229 | 2.9032 | 6.9888 | 7.6544 | 7.7823 |
| (0.417, 0.333, 0.083) | 2.6739 | 2.7068 | 2.8236 | 6.9889 | 7.6090 | 7.7730 |
| (0.5, 0.333, 0) | 2.6324 | 2.7256 | 2.8064 | 6.9925 | 7.5608 | 7.7945 |
| (0.167, 0.167, −0.167) | 2.5831 | 2.7443 | 2.8811 | 6.9944 | 7.6278 | 7.6979 |
| (0, 0.167, −0.167) | 2.5762 | 2.7553 | 2.9767 | 7.0027 | 7.6382 | 7.6958 |
| (0.333, 0.167, 0.167) | 2.6755 | 2.7111 | 2.8414 | 7.0035 | 7.6536 | 7.7780 |
| (0.333, 0.5, 0.167) | 2.6320 | 2.7690 | 2.9649 | 7.0045 | 7.6036 | 7.8037 |
| (0.333, −0.167, 0) | 2.5871 | 2.7833 | 2.9181 | 7.0076 | 7.6017 | 7.8037 |
| (0.333, 0.167, −0.167) | 2.6104 | 2.7118 | 2.7993 | 7.0077 | 7.6128 | 7.7587 |
| (0.333, −0.333, 0) | 2.5996 | 2.7834 | 2.9347 | 7.0097 | 7.5503 | 7.8277 |
| (0.5, 0.167, 0) | 2.5902 | 2.7560 | 2.8436 | 7.0151 | 7.6544 | 7.8103 |
| (0.167, −0.333, −0.167) | 2.5811 | 2.7970 | 2.9722 | 7.0196 | 7.4988 | 7.7555 |
| (0.167, −0.167, 0.167) | 2.6012 | 2.7592 | 2.9920 | 7.0267 | 7.6479 | 7.6771 |
| (0.333, 0, −0.167) | 2.6048 | 2.7206 | 2.8425 | 7.0213 | 7.6518 | 7.7288 |
| (0.5, 0, 0) | 2.5823 | 2.7679 | 2.8605 | 7.0287 | 7.7038 | 7.7579 |
| (0.167, 0.333, 0.333) | 2.6557 | 2.7543 | 2.9205 | 7.0303 | 7.5262 | 7.7393 |
| (0.5, 0.333, −0.167) | 2.6148 | 2.7265 | 2.8333 | 7.0305 | 7.5219 | 7.8127 |
| (0.167, 0.5, −0.167) | 2.5976 | 2.7834 | 2.9816 | 7.0708 | 7.4948 | 7.6604 |
| (0.167, −0.333, 0.333) | 2.5805 | 2.7682 | 2.9806 | 7.1790 | 7.5494 | 7.6572 |
| (0.333, 0, 0.167) | 2.6487 | 2.7228 | 2.8724 | 7.0343 | 7.6353 | 7.7185 |
| (0.167, 0.5, 0.333) | 2.6131 | 2.7903 | 2.9770 | 7.0860 | 7.5418 | 7.7034 |
| (0.333, −0.333, 0.167) | 2.6114 | 2.7761 | 2.9709 | 7.0381 | 7.5871 | 7.8574 |
| (0, 0.167, 0.333) | 2.6400 | 2.7124 | 2.8756 | 7.0393 | 7.5168 | 7.6187 |
| (0.333, 0.333, −0.167) | 2.6281 | 2.7130 | 2.7936 | 7.0395 | 7.4968 | 7.7475 |
| (0.167, 0.167, 0.333) | 2.6544 | 2.7087 | 2.8621 | 7.0410 | 7.5889 | 7.6645 |
| (0.5, 0.167, −0.167) | 2.5926 | 2.7355 | 2.8391 | 7.0425 | 7.6117 | 7.8115 |
| (0.5, 0.5, 0.167) | 2.6547 | 2.7066 | 2.8214 | 7.0446 | 7.4941 | 7.7506 |
| (0, 0.333, 0.333) | 2.6221 | 2.7553 | 2.9159 | 7.0463 | 7.4405 | 7.6737 |
| (0.333, −0.167, 0.167) | 2.6123 | 2.7566 | 2.9302 | 7.0535 | 7.6161 | 7.7387 |
| (0.167, 0.333, −0.167) | 2.6030 | 2.7496 | 2.9459 | 7.0563 | 7.5405 | 7.6991 |
| (0.333, −0.167, −0.167) | 2.5781 | 2.7457 | 2.8697 | 7.0595 | 7.5875 | 7.7733 |
| (0.333, 0.5, 0.333) | 2.6137 | 2.7671 | 2.9471 | 7.1186 | 7.6018 | 7.7440 |
| (0.5, 0.333, 0.167) | 2.6678 | 2.7138 | 2.8012 | 7.0662 | 7.5680 | 7.7657 |
| (0.333, −0.333, 0.333) | 2.5984 | 2.7519 | 2.9461 | 7.1687 | 7.5704 | 7.7691 |
| (0, 0.5, 0.333) | 2.5939 | 2.7773 | 2.9457 | 7.1220 | 7.4401 | 7.6005 |
| (0, 0.333, −0.333) | 2.5663 | 2.7588 | 2.9452 | 7.2215 | 7.4340 | 7.5680 |
| (0.5, 0, 0.167) | 2.6053 | 2.7383 | 2.8382 | 7.0686 | 7.6743 | 7.7453 |
| (0.167, −0.167, 0.333) | 2.5655 | 2.7350 | 2.9383 | 7.1835 | 7.5449 | 7.6943 |
| (0.5, 0.167, 0.167) | 2.6419 | 2.7282 | 2.8192 | 7.0793 | 7.6500 | 7.7839 |
| (0.333, 0.5, −0.167) | 2.6491 | 2.7160 | 2.8322 | 7.0857 | 7.4435 | 7.6919 |
| (0.333, −0.333, −0.167) | 2.5968 | 2.7432 | 2.8645 | 7.0889 | 7.4993 | 7.7587 |
| (0, 0, 0.333) | 2.5703 | 2.7276 | 2.8787 | 7.0902 | 7.5584 | 7.6267 |
| (0.333, 0.333, 0.333) | 2.6504 | 2.7281 | 2.8892 | 7.0932 | 7.6363 | 7.7495 |
| (0, 0.167, −0.333) | 2.5442 | 2.7382 | 2.9176 | 7.1779 | 7.4971 | 7.6599 |
| (0.167, −0.167, −0.333) | 2.6168 | 2.6878 | 2.8567 | 7.0964 | 7.5323 | 7.6025 |
| (0.167, 0, −0.333) | 2.5971 | 2.6976 | 2.8391 | 7.1024 | 7.5445 | 7.6309 |
| (0.167, 0, 0.333) | 2.5802 | 2.7187 | 2.8821 | 7.1036 | 7.5837 | 7.6991 |
| (0.333, 0.167, 0.333) | 2.6633 | 2.6913 | 2.8271 | 7.1085 | 7.6788 | 7.6954 |
| (0.333, −0.167, 0.333) | 2.6144 | 2.7101 | 2.8974 | 7.1876 | 7.5700 | 7.7207 |
| (0.5, 0.5, 0.5) | 2.6029 | 2.7481 | 2.8849 | 7.3330 | 7.4442 | 7.6895 |
| (0.167, −0.333, −0.333) | 2.5905 | 2.7131 | 2.8685 | 7.1357 | 7.4503 | 7.6156 |
| (0.333, 0, −0.333) | 2.6233 | 2.6639 | 2.7980 | 7.1391 | 7.5698 | 7.7304 |
| (0, 0, 0.5) | 2.5640 | 2.7118 | 2.8699 | 7.2199 | 7.4468 | 7.6212 |
| (0.5, 0.5, 0.333) | 2.6170 | 2.7359 | 2.8678 | 7.1993 | 7.4804 | 7.7209 |
| (0.333, 0.5, 0.5) | 2.6308 | 2.7447 | 2.8673 | 7.2557 | 7.4984 | 7.6301 |
| (0.333, 0.167, −0.333) | 2.6008 | 2.6839 | 2.7838 | 7.1465 | 7.4905 | 7.7308 |
| (0, 0.167, 0.5) | 2.5699 | 2.7165 | 2.8637 | 7.2141 | 7.4409 | 7.5723 |
| (0.167, 0.5, −0.333) | 2.6027 | 2.7278 | 2.8627 | 7.2037 | 7.3973 | 7.5503 |
| (0.333, 0, 0.333) | 2.6388 | 2.6850 | 2.8420 | 7.1514 | 7.6081 | 7.7077 |
| (0.5, 0.333, −0.333) | 2.5953 | 2.7293 | 2.8602 | 7.1797 | 7.4746 | 7.7722 |
| (0, 0.5, 0.5) | 2.6220 | 2.6858 | 2.8580 | 7.1931 | 7.3958 | 7.4936 |
| (0, 0.333, 0.5) | 2.5977 | 2.7085 | 2.8575 | 7.1998 | 7.4268 | 7.4982 |
| (0.333, −0.333, 0.5) | 2.6013 | 2.7398 | 2.8572 | 7.3297 | 7.4593 | 7.6649 |
| (0.5, 0.333, 0.5) | 2.5977 | 2.7332 | 2.8568 | 7.3110 | 7.4810 | 7.7174 |
| (0.167, −0.333, 0.5) | 2.5979 | 2.7372 | 2.8554 | 7.2711 | 7.4295 | 7.5384 |
| (0.167, −0.167, 0.5) | 2.5657 | 2.7235 | 2.8541 | 7.2621 | 7.4423 | 7.6142 |
| (0.167, 0.167, −0.333) | 2.5785 | 2.7134 | 2.8402 | 7.1615 | 7.4620 | 7.6669 |
| (0.167, 0.333, −0.333) | 2.5948 | 2.7248 | 2.8514 | 7.2472 | 7.3536 | 7.5845 |
| (0.167, 0.333, 0.5) | 2.6564 | 2.7034 | 2.8341 | 7.1626 | 7.4898 | 7.5496 |
| (0.167, 0.5, 0.5) | 2.6574 | 2.7195 | 2.8485 | 7.2000 | 7.4583 | 7.5306 |
| (0.5, 0.167, −0.333) | 2.6104 | 2.6981 | 2.8233 | 7.1668 | 7.5398 | 7.7662 |

BoltzTraP2 returned 3.1220 eV for the valence band's top and 6.8911 eV for the conduction band's bottom. Their difference is a gap of 3.769 eV, against 3.767 eV in the run that relaxed the cell, which had rVV10 and other settings. A semilocal gap is too narrow, and a hybrid functional widens it by mixing in exact exchange. In separate runs in our DFT code, the dielectric-dependent hybrid of r²SCAN made this state's gap 1.746 eV wider than r²SCAN did, so for transport the two sides were moved that much further apart. That matters only for carriers that heat excites across it, and leaves the masses as they are.

A series can swing between its points, so 40 further k-points beside the edges were calculated and kept out of the fit:

| k | V1 calculated | V1 fitted | C1 calculated | C1 fitted |
| --- | --- | --- | --- | --- |
| (0.012, −0.005, 0.007) | 2.9103 | 2.9104 | 6.8914 | 6.8915 |
| (0.009, 0.026, −0.019) | 2.9124 | 2.9124 | 6.8929 | 6.8929 |
| (−0.032, 0.016, 0.047) | 2.9079 | 2.9079 | 6.8955 | 6.8954 |
| (−0.059, 0.068, −0.038) | 2.9384 | 2.9383 | 6.9074 | 6.9074 |
| (0.012, 0.162, 0.007) | 2.9786 | 2.9787 | 6.9053 | 6.9052 |
| (0.009, 0.193, −0.019) | 3.0027 | 3.0027 | 6.9195 | 6.9195 |
| (−0.032, 0.183, 0.047) | 2.9912 | 2.9912 | 6.9099 | 6.9098 |
| (−0.059, 0.235, −0.038) | 3.0399 | 3.0399 | 6.9487 | 6.9487 |
| (0.012, 0.162, 0.174) | 2.9311 | 2.9312 | 6.9268 | 6.9267 |
| (0.009, 0.193, 0.148) | 2.9594 | 2.9593 | 6.9183 | 6.9186 |
| (−0.032, 0.183, 0.214) | 2.9257 | 2.9258 | 6.9537 | 6.9525 |
| (−0.059, 0.235, 0.129) | 2.9917 | 2.9916 | 6.9335 | 6.9337 |
| (0.012, 0.329, 0.007) | 3.0789 | 3.0789 | 6.9481 | 6.9482 |
| (0.009, 0.359, −0.019) | 3.0935 | 3.0936 | 6.9652 | 6.9650 |
| (−0.032, 0.349, 0.047) | 3.0829 | 3.0829 | 6.9538 | 6.9539 |
| (−0.059, 0.401, −0.038) | 3.1085 | 3.1085 | 6.9837 | 6.9838 |
| (0.012, 0.495, 0.007) | 3.1218 | 3.1218 | 6.9804 | 6.9804 |
| (0.009, −0.474, −0.019) | 3.1200 | 3.1200 | 6.9796 | 6.9796 |
| (−0.032, −0.484, 0.047) | 3.1129 | 3.1130 | 6.9878 | 6.9878 |
| (−0.059, −0.432, −0.038) | 3.1054 | 3.1054 | 6.9654 | 6.9657 |
| (0.012, 0.495, 0.174) | 3.0721 | 3.0721 | 7.0188 | 7.0186 |
| (0.009, −0.474, 0.148) | 3.0866 | 3.0867 | 7.0194 | 7.0196 |
| (−0.032, −0.484, 0.214) | 3.0320 | 3.0319 | 7.0639 | 7.0663 |
| (−0.059, −0.432, 0.129) | 3.0680 | 3.0685 | 7.0305 | 7.0300 |
| (0.178, −0.005, 0.007) | 2.9010 | 2.9010 | 6.9211 | 6.9212 |
| (0.175, 0.026, −0.019) | 2.8873 | 2.8873 | 6.9164 | 6.9163 |
| (0.135, 0.016, 0.047) | 2.9031 | 2.9031 | 6.9111 | 6.9111 |
| (0.108, 0.068, −0.038) | 2.8995 | 2.8995 | 6.9043 | 6.9043 |
| (0.178, 0.162, 0.007) | 2.9061 | 2.9061 | 6.9127 | 6.9127 |
| (0.175, 0.193, −0.019) | 2.9216 | 2.9216 | 6.9202 | 6.9203 |
| (0.135, 0.183, 0.047) | 2.9421 | 2.9423 | 6.9047 | 6.9046 |
| (0.108, 0.235, −0.038) | 2.9876 | 2.9878 | 6.9322 | 6.9319 |
| (0.178, 0.495, 0.007) | 3.0582 | 3.0583 | 6.9832 | 6.9834 |
| (0.175, −0.474, −0.019) | 3.0556 | 3.0559 | 6.9937 | 6.9928 |
| (0.135, −0.484, 0.047) | 3.0933 | 3.0930 | 6.9814 | 6.9822 |
| (0.108, −0.432, −0.038) | 3.0870 | 3.0872 | 6.9880 | 6.9874 |
| (0.178, 0.495, 0.174) | 3.0599 | 3.0599 | 6.9941 | 6.9938 |
| (0.175, −0.474, 0.148) | 3.0716 | 3.0715 | 6.9972 | 6.9977 |
| (0.135, −0.484, 0.214) | 3.0591 | 3.0598 | 7.0228 | 7.0211 |
| (0.108, −0.432, 0.129) | 3.0960 | 3.0961 | 7.0091 | 7.0089 |

Over all the bands, weighted by how near each level is to its edge, the root mean square miss is 0.4 meV. The series doesn't overshoot the calculated edges.

### Valleys and band edges

A valley is a minimum of a band's distance from the gap. Minima with a barrier of under 15 meV between them count as one valley, which is placed at a point of symmetry if it holds one, and its depth is that of its lowest point. These lie within 0.3 eV of their edge. Copies are those that symmetry makes, less any that are joined in that way, and more copies or bands hold more carriers at the same energy.

| Carriers | k | Depth (eV) | Copies | Bands |
| --- | --- | --- | --- | --- |
| holes | (0, 0.5, 0) | 0.000 | 1 | 1 |
| holes | (0, 0.5, 0) | 0.279 | 1 | 1 |
| electrons | (0, 0, 0) | 0.000 | 1 | 1 |

The highest valence band is 0.35 eV wide among the calculated points, and the lowest conduction band 0.44 eV.

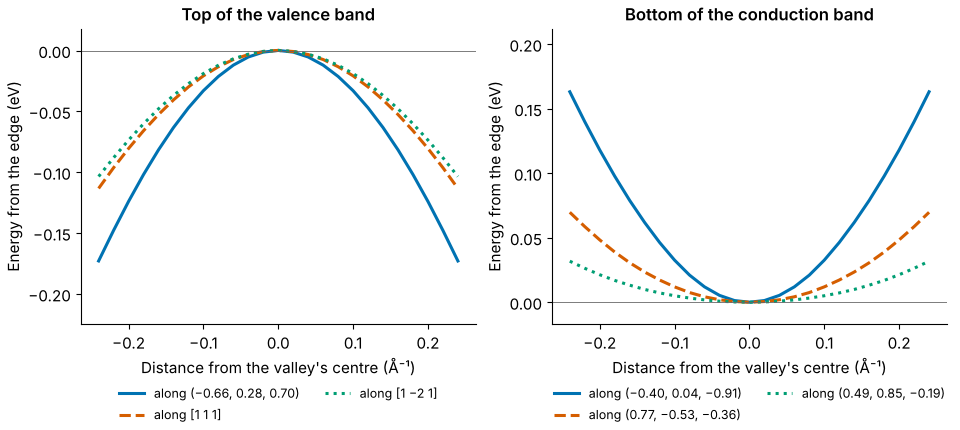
The interpolated bands of Lu3B8Sb5O24 (S26) near each edge, in r²SCAN, along the three principal axes of that side's conductivity. Thick lines are the band at the edge, and thin ones any of the next three that come into view. The two panels have their own scales.

The band at the holes' edge, in eV from that edge, through k = (0, 0.5, 0):

| Distance (Å⁻¹) | Along (−0.66, 0.28, 0.70) | Along [1 1 1] | Along [1 −2 1] |
| --- | --- | --- | --- |
| −0.24 | −0.1729 | −0.1133 | −0.1035 |
| −0.22 | −0.1478 | −0.0963 | −0.0881 |
| −0.20 | −0.1240 | −0.0805 | −0.0736 |
| −0.18 | −0.1019 | −0.0659 | −0.0602 |
| −0.16 | −0.0816 | −0.0526 | −0.0479 |
| −0.14 | −0.0633 | −0.0406 | −0.0369 |
| −0.12 | −0.0471 | −0.0299 | −0.0272 |
| −0.10 | −0.0330 | −0.0208 | −0.0189 |
| −0.08 | −0.0213 | −0.0133 | −0.0121 |
| −0.06 | −0.0120 | −0.0074 | −0.0068 |
| −0.04 | −0.0053 | −0.0033 | −0.0030 |
| −0.02 | −0.0013 | −0.0008 | −0.0007 |
| 0.00 | 0.0001 | 0.0001 | 0.0001 |
| 0.02 | −0.0013 | −0.0008 | −0.0007 |
| 0.04 | −0.0053 | −0.0033 | −0.0030 |
| 0.06 | −0.0120 | −0.0074 | −0.0068 |
| 0.08 | −0.0213 | −0.0133 | −0.0121 |
| 0.10 | −0.0330 | −0.0208 | −0.0189 |
| 0.12 | −0.0471 | −0.0299 | −0.0272 |
| 0.14 | −0.0633 | −0.0406 | −0.0369 |
| 0.16 | −0.0816 | −0.0526 | −0.0479 |
| 0.18 | −0.1019 | −0.0659 | −0.0602 |
| 0.20 | −0.1240 | −0.0805 | −0.0736 |
| 0.22 | −0.1478 | −0.0963 | −0.0881 |
| 0.24 | −0.1729 | −0.1133 | −0.1035 |

Its rise is its mean move away from the gap at ±0.04 Å⁻¹, and a parabola has m/mₑ = 3.81 eV Å² × k² over that rise. These masses are the fitted series' at this one point, and the next section's average over all the warm carriers.

| Along | Rise (meV) | Mass (mₑ) |
| --- | --- | --- |
| (−0.66, 0.28, 0.70) | 5.40 | 1.1 |
| [1 1 1] | 3.40 | 1.8 |
| [1 −2 1] | 3.10 | 2.0 |

The band at the electrons' edge, in eV from that edge, through k = (0, 0, 0):

| Distance (Å⁻¹) | Along (−0.40, 0.04, −0.91) | Along (0.77, −0.53, −0.36) | Along (0.49, 0.85, −0.19) |
| --- | --- | --- | --- |
| −0.24 | 0.1631 | 0.0697 | 0.0318 |
| −0.22 | 0.1399 | 0.0586 | 0.0263 |
| −0.20 | 0.1180 | 0.0483 | 0.0213 |
| −0.18 | 0.0977 | 0.0389 | 0.0169 |
| −0.16 | 0.0789 | 0.0306 | 0.0132 |
| −0.14 | 0.0618 | 0.0234 | 0.0099 |
| −0.12 | 0.0463 | 0.0172 | 0.0072 |
| −0.10 | 0.0326 | 0.0119 | 0.0050 |
| −0.08 | 0.0210 | 0.0075 | 0.0032 |
| −0.06 | 0.0119 | 0.0042 | 0.0018 |
| −0.04 | 0.0053 | 0.0019 | 0.0008 |
| −0.02 | 0.0013 | 0.0005 | 0.0002 |
| 0.00 | 0.0000 | 0.0000 | 0.0000 |
| 0.02 | 0.0013 | 0.0005 | 0.0002 |
| 0.04 | 0.0053 | 0.0019 | 0.0008 |
| 0.06 | 0.0119 | 0.0042 | 0.0018 |
| 0.08 | 0.0210 | 0.0075 | 0.0032 |
| 0.10 | 0.0326 | 0.0119 | 0.0050 |
| 0.12 | 0.0463 | 0.0172 | 0.0072 |
| 0.14 | 0.0618 | 0.0234 | 0.0099 |
| 0.16 | 0.0789 | 0.0306 | 0.0132 |
| 0.18 | 0.0977 | 0.0389 | 0.0169 |
| 0.20 | 0.1180 | 0.0483 | 0.0213 |
| 0.22 | 0.1399 | 0.0586 | 0.0263 |
| 0.24 | 0.1631 | 0.0697 | 0.0318 |

Its rises and masses are found in the same way.

| Along | Rise (meV) | Mass (mₑ) |
| --- | --- | --- |
| (−0.40, 0.04, −0.91) | 5.30 | 1.2 |
| (0.77, −0.53, −0.36) | 1.90 | 3.2 |
| (0.49, 0.85, −0.19) | 0.80 | 7.6 |

### Effective masses

The mass that counts for conduction averages over every valley and band that the carriers occupy. With one time τ between collisions, σ = ne²τ/m, so the calculated σ/τ and n give the tensor 1/m without any knowledge of τ.

For holes at 300 K, BoltzTraP2 returned these densities and conductivities, with σ/τ in 10¹⁶ S/(m s):

| Fermi level into the band (eV) | Holes per cm³ | xx | xy | xz | yy | yz | zz |
| --- | --- | --- | --- | --- | --- | --- | --- |
| −0.220 | 1.11×10¹⁶ | 0.0194 | −0.0015 | −0.0046 | 0.0151 | 0.0025 | 0.0194 |
| −0.200 | 2.41×10¹⁶ | 0.0419 | −0.0032 | −0.0099 | 0.0328 | 0.0054 | 0.0421 |
| −0.180 | 5.23×10¹⁶ | 0.0909 | −0.0069 | −0.0215 | 0.0711 | 0.0118 | 0.0913 |
| −0.160 | 1.13×10¹⁷ | 0.1970 | −0.0150 | −0.0465 | 0.1540 | 0.0255 | 0.1979 |
| −0.140 | 2.45×10¹⁷ | 0.4266 | −0.0324 | −0.1007 | 0.3335 | 0.0552 | 0.4285 |
| −0.120 | 5.31×10¹⁷ | 0.9230 | −0.0701 | −0.2179 | 0.7215 | 0.1195 | 0.9271 |
| −0.100 | 1.15×10¹⁸ | 1.9928 | −0.1515 | −0.4704 | 1.5576 | 0.2580 | 2.0016 |
| −0.080 | 2.46×10¹⁸ | 4.2827 | −0.3257 | −1.0107 | 3.3469 | 0.5547 | 4.3018 |
| −0.060 | 5.25×10¹⁸ | 9.1163 | −0.6944 | −2.1505 | 7.1217 | 1.1814 | 9.1579 |
| −0.040 | 1.10×10¹⁹ | 19.0390 | −1.4549 | −4.4871 | 14.8618 | 2.4700 | 19.1297 |
| −0.020 | 2.23×10¹⁹ | 38.3877 | −2.9520 | −9.0311 | 29.9200 | 4.9921 | 38.5861 |
| 0.000 | 4.28×10¹⁹ | 73.1115 | −5.6863 | −17.1448 | 56.8273 | 9.5536 | 73.5439 |
| +0.020 | 7.66×10¹⁹ | 128.9080 | −10.2117 | −30.0686 | 99.7390 | 16.9998 | 129.8220 |

Between those rows, the 1.0×10¹⁷ holes per cm³ of a net doping of 10¹⁷ have this σ/τ, in the same unit:

```
    0.1740    -0.0132    -0.0411
   -0.0132     0.1360     0.0225
   -0.0411     0.0225     0.1747
```

Dividing by ne²/mₑ = 0.2818, also in that unit, gives 1/m in 1/mₑ:

```
    0.617    -0.047    -0.146
   -0.047     0.483     0.080
   -0.146     0.080     0.620
```

Its principal masses are 1.3 along (−0.66, 0.28, 0.70), 2.0 along [1 1 1] and 2.3 along [−1 2 −1]. The conductivity mass of grains side by side is their harmonic mean, 1.74 mₑ. The Fermi level lies 0.163 eV from the edge, inside the gap, where one parabolic band of free electrons would hold 4.54×10¹⁶ per cm³. The density-of-states mass is therefore (1.00×10¹⁷/4.54×10¹⁶)^(2/3) = 1.69 mₑ.

With four different tenths of the k-points left out of the fit, though never the two at the edges, the conductivity mass is 1.745, 1.742, 1.746 and 1.746. Its largest change, 0.0025 mₑ, is taken as the error from the sampling.

For electrons at 300 K, BoltzTraP2 returned these densities and conductivities, with σ/τ in 10¹⁶ S/(m s):

| Fermi level into the band (eV) | Electrons per cm³ | xx | xy | xz | yy | yz | zz |
| --- | --- | --- | --- | --- | --- | --- | --- |
| −0.240 | 1.30×10¹⁶ | 0.0119 | −0.0024 | 0.0078 | 0.0062 | 0.0002 | 0.0263 |
| −0.220 | 2.83×10¹⁶ | 0.0258 | −0.0053 | 0.0169 | 0.0135 | 0.0003 | 0.0570 |
| −0.200 | 6.13×10¹⁶ | 0.0560 | −0.0114 | 0.0367 | 0.0293 | 0.0007 | 0.1236 |
| −0.180 | 1.33×10¹⁷ | 0.1213 | −0.0247 | 0.0796 | 0.0636 | 0.0016 | 0.2679 |
| −0.160 | 2.88×10¹⁷ | 0.2628 | −0.0536 | 0.1724 | 0.1378 | 0.0035 | 0.5805 |
| −0.140 | 6.23×10¹⁷ | 0.5692 | −0.1159 | 0.3734 | 0.2984 | 0.0076 | 1.2572 |
| −0.120 | 1.35×10¹⁸ | 1.2312 | −0.2507 | 0.8079 | 0.6457 | 0.0169 | 2.7201 |
| −0.100 | 2.91×10¹⁸ | 2.6573 | −0.5405 | 1.7446 | 1.3939 | 0.0382 | 5.8727 |
| −0.080 | 6.26×10¹⁸ | 5.7066 | −1.1583 | 3.7507 | 2.9950 | 0.0900 | 12.6216 |
| −0.060 | 1.33×10¹⁹ | 12.1293 | −2.4507 | 7.9912 | 6.3726 | 0.2273 | 26.8706 |
| −0.040 | 2.79×10¹⁹ | 25.2533 | −5.0543 | 16.7210 | 13.2965 | 0.6277 | 56.1368 |
| −0.020 | 5.65×10¹⁹ | 50.6072 | −9.9405 | 33.8446 | 26.7537 | 1.8669 | 113.2840 |

Between those rows, the 1.0×10¹⁷ electrons per cm³ of a net doping of 10¹⁷ have this σ/τ, in the same unit:

```
    0.0913    -0.0186     0.0599
   -0.0186     0.0479     0.0012
    0.0599     0.0012     0.2017
```

Dividing by ne²/mₑ = 0.2818, also in that unit, gives 1/m in 1/mₑ:

```
    0.324    -0.066     0.213
   -0.066     0.170     0.004
    0.213     0.004     0.716
```

Its principal masses are 1.2 along (0.40, −0.04, 0.91), 3.7 along (0.77, −0.53, −0.36) and 7.7 along (0.49, 0.85, −0.19). The conductivity mass of grains side by side is their harmonic mean, 2.48 mₑ. The Fermi level lies 0.187 eV from the edge, inside the gap, where one parabolic band of free electrons would hold 1.79×10¹⁶ per cm³. The density-of-states mass is therefore (1.00×10¹⁷/1.79×10¹⁶)^(2/3) = 3.15 mₑ.

With four different tenths of the k-points left out of the fit, though never the two at the edges, the conductivity mass is 2.482, 2.476, 2.483 and 2.479. Its largest change, 0.0036 mₑ, is taken as the error from the sampling. BoltzTraP2's four fits and sums, for both carriers, took 25 s on 4 CPUs (Intel Xeon).

Hotter carriers reach further from the edge, where a band is no longer a parabola and other valleys begin:

| Carriers | T (K) | Lightest | Middle | Heaviest | Conductivity mass | Density-of-states mass |
| --- | --- | --- | --- | --- | --- | --- |
| holes | 300 | 1.26 | 2.05 | 2.27 | 1.74 | 1.69 |
| holes | 600 | 1.63 | 2.62 | 3.15 | 2.29 | 1.90 |
| holes | 900 | 2.35 | 3.75 | 4.92 | 3.35 | 2.18 |
| electrons | 300 | 1.23 | 3.71 | 7.66 | 2.48 | 3.15 |
| electrons | 600 | 1.33 | 5.09 | 10.6 | 2.87 | 3.19 |
| electrons | 900 | 1.46 | 6.63 | 13.4 | 3.29 | 3.06 |

### The undoped crystal

A band holds carriers as N = 2(m kT/2πħ²)^(3/2) levels at its edge would, with m the density-of-states mass above. Heat then excites nᵢ = √(N_c N_v) exp(−E_g/2kT) of each kind. The gap is 3.769 + 1.746 = 5.515 eV, with the correction from the dielectric-dependent hybrid of r²SCAN, and is kept at its value for atoms at rest. Hybrids differ in how much exact exchange they mix in, and so in the gap. In the calculation of this polymorph's optics, HSE06 widens it by 4.555 − 3.768 = 0.787 eV. That would multiply nᵢ at 300 K by exp((1.746 − 0.787) eV/2kT), which is about 1.1×10⁸, and shows how uncertain nᵢ is.

| T (K) | N_c (per cm³) | N_v (per cm³) | E_g/2kT | nᵢ (per cm³) | Fermi level above the valence top (eV) |
| --- | --- | --- | --- | --- | --- |
| 300 | 1.40×10²⁰ | 5.52×10¹⁹ | 106.67 | 4.17×10⁻²⁷ | 2.745 |
| 600 | 4.04×10²⁰ | 1.86×10²⁰ | 53.33 | 0.00189 | 2.737 |
| 900 | 6.97×10²⁰ | 4.21×10²⁰ | 35.56 | 1.96×10⁵ | 2.738 |

### The Hall effect

With one kind of carrier alone, a Hall measurement gives n/r in place of the carriers' density n. With one time between collisions, the factor r is 1 for a single parabolic band, and departs from it where bands are warped or where light and heavy carriers conduct together. The sums were taken on a mesh of 75×75×63. For each carrier, S is the sum of v²(−∂f/∂E) along an axis, in 1/mₑ, and A is that of the slopes times the band's curvature in the plane of two axes, in 1/mₑ². For a field along axis 3, r₃ = A₁₂/(S₁S₂), and likewise for the others. None is given where the carriers would have to move along an axis with a mass over 3, since they would hop. A time that changes with energy would raise r. The fit and these sums took 8 s on 16 CPUs (Intel Xeon).

For holes, axes 1, 2 and 3 lie along (−0.66, 0.28, 0.70), [1 1 1] and [1 −2 1].

| T (K) | Per cm³ | S₁ | S₂ | S₃ | A₂₃ | A₁₃ | A₁₂ | r₁ | r₂ | r₃ |
| --- | --- | --- | --- | --- | --- | --- | --- | --- | --- | --- |
| 300 | 10¹⁷ | 0.7907 | 0.4881 | 0.4411 | 0.2165 | 0.3520 | 0.3882 | 1.01 | 1.01 | 1.01 |
| 300 | 10¹⁹ | 0.7873 | 0.4859 | 0.4389 | 0.2144 | 0.3488 | 0.3847 | 1.01 | 1.01 | 1.01 |
| 300 | 10²⁰ | 0.7578 | 0.4667 | 0.4192 | 0.1967 | 0.3214 | 0.3557 | 1.01 | 1.01 | 1.01 |
| 600 | 10¹⁷ | 0.6140 | 0.3780 | 0.3205 | 0.1370 | 0.2276 | 0.2568 | 1.13 | 1.16 | 1.11 |
| 600 | 10¹⁹ | 0.6112 | 0.3763 | 0.3186 | 0.1357 | 0.2256 | 0.2548 | 1.13 | 1.16 | 1.11 |
| 600 | 10²⁰ | 0.5864 | 0.3609 | 0.3017 | 0.1248 | 0.2085 | 0.2367 | 1.15 | 1.18 | 1.12 |
| 900 | 10¹⁷ | 0.4246 | 0.2625 | 0.2077 | 0.07833 | 0.1338 | 0.1532 | 1.44 | 1.52 | 1.37 |
| 900 | 10¹⁹ | 0.4229 | 0.2615 | 0.2066 | 0.07773 | 0.1328 | 0.1522 | 1.45 | 1.52 | 1.38 |
| 900 | 10²⁰ | 0.4074 | 0.2520 | 0.1970 | 0.07252 | 0.1245 | 0.1431 | 1.47 | 1.55 | 1.39 |

### Limits

A mass's error bar is its largest change when a tenth of the k-points is left out of the fit. That covers the sampling alone, and not the functional or the model. Along (0.77, −0.53, −0.36) and (0.49, 0.85, −0.19) the electrons' mass is over 3, so their motion that way would be by hopping, and band transport's values along it aren't to be believed. Spin–orbit coupling is left out of S26, though heavy elements make up much of a band edge in the run that relaxed the cell, so that side's mass is uncertain. No Boltzmann mobility is given. It would need the static permittivity and the elastic constants of this cell from DFT. Whether the crystal can be doped is a question for its defects.

## Thermoelectric transport in Lu3B8Sb5O24 (S26)

The bands are VASP's, in r²SCAN, with a Hubbard U where the polymorph has one.

The values are those of state S26, which stands for the polymorph. The bands, and any rates of scattering, are those of the calculation of the carriers.

### From the bands alone

The Seebeck coefficient S is the mean entropy that a carrier takes with it, over its charge. It depends on how the time between collisions changes with energy, and not on its size, so with few carriers, all of one kind, the bands nearly settle it. Rigid bands are filled to each doping. Two simple models show how much it hangs on the scattering: one time for all carriers, and a rate in proportion to the density of states, as sound waves give. σ/τ is the conductivity for each second of that one time. A mean S is tr(σS)/tr σ, in which each direction counts by its conductivity, so off-diagonal terms can put it outside the three entries shown. The second model's rate can turn the sign of S, which is that model's doing and no prediction. Where heat excites about as many carriers as the doping gives, electrons and holes cancel in S, which then hangs on the gap and on the ratio of their times.

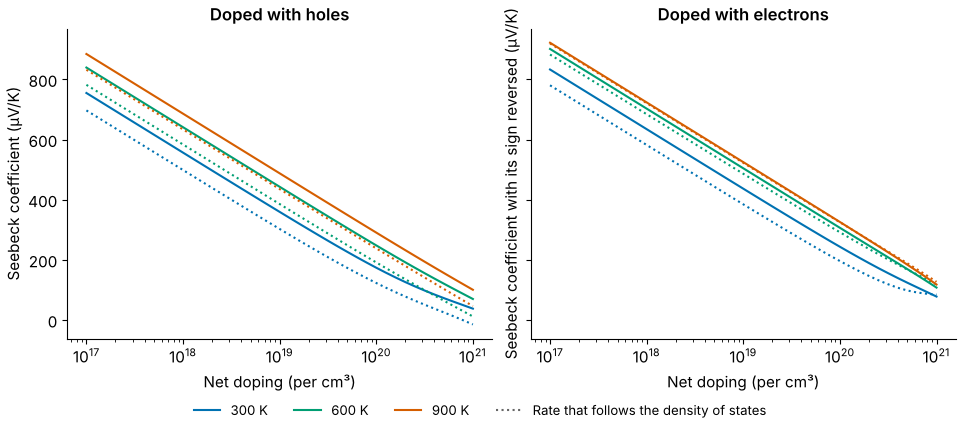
The Seebeck coefficient of Lu3B8Sb5O24 (S26) from its bands alone, for grains side by side. Solid lines give every carrier the same time between collisions, and dotted ones a rate of scattering in proportion to the density of states.

With holes, BoltzTraP2's sums give the following, with S in μV/K:

| T (K) | Net doping per cm³ | Fermi level into the band (eV) | S xx | S yy | S zz | Mean S | Mean S in the second model | σ/τ (S/(m s)) |
| --- | --- | --- | --- | --- | --- | --- | --- | --- |
| 300 | 10¹⁷ | −0.163 | +756 | +751 | +756 | +755 | +697 | 1.62×10¹⁵ |
| 300 | 3×10¹⁷ | −0.135 | +662 | +656 | +662 | +660 | +602 | 4.85×10¹⁵ |
| 300 | 10¹⁸ | −0.104 | +558 | +553 | +558 | +556 | +499 | 1.61×10¹⁶ |
| 300 | 3×10¹⁸ | −0.075 | +464 | +458 | +464 | +462 | +405 | 4.84×10¹⁶ |
| 300 | 10¹⁹ | −0.043 | +361 | +356 | +361 | +359 | +303 | 1.61×10¹⁷ |
| 300 | 3×10¹⁹ | −0.011 | +269 | +264 | +269 | +268 | +213 | 4.78×10¹⁷ |
| 300 | 10²⁰ | +0.030 | +176 | +169 | +175 | +174 | +123 | 1.54×10¹⁸ |
| 300 | 3×10²⁰ | +0.084 | +105 | +94 | +102 | +101 | +54 | 4.24×10¹⁸ |
| 300 | 10²¹ | +0.174 | +49 | +20 | +33 | +38 | −15 | 1.01×10¹⁹ |
| 600 | 10¹⁷ | −0.389 | +846 | +830 | +839 | +839 | +782 | 1.23×10¹⁵ |
| 600 | 3×10¹⁷ | −0.332 | +751 | +735 | +744 | +745 | +687 | 3.70×10¹⁵ |
| 600 | 10¹⁸ | −0.270 | +647 | +631 | +640 | +641 | +584 | 1.23×10¹⁶ |
| 600 | 3×10¹⁸ | −0.213 | +553 | +537 | +546 | +546 | +489 | 3.69×10¹⁶ |
| 600 | 10¹⁹ | −0.150 | +449 | +433 | +442 | +443 | +386 | 1.23×10¹⁷ |
| 600 | 3×10¹⁹ | −0.092 | +356 | +339 | +348 | +349 | +292 | 3.64×10¹⁷ |
| 600 | 10²⁰ | −0.024 | +255 | +238 | +247 | +248 | +191 | 1.17×10¹⁸ |
| 600 | 3×10²⁰ | +0.047 | +168 | +148 | +158 | +160 | +104 | 3.19×10¹⁸ |
| 600 | 10²¹ | +0.146 | +80 | +56 | +65 | +70 | +12 | 7.58×10¹⁸ |
| 900 | 10¹⁷ | −0.647 | +891 | +875 | +883 | +884 | +832 | 8.41×10¹⁴ |
| 900 | 3×10¹⁷ | −0.562 | +796 | +780 | +788 | +790 | +737 | 2.52×10¹⁵ |
| 900 | 10¹⁸ | −0.469 | +692 | +677 | +684 | +686 | +634 | 8.40×10¹⁵ |
| 900 | 3×10¹⁸ | −0.383 | +598 | +582 | +590 | +591 | +539 | 2.52×10¹⁶ |
| 900 | 10¹⁹ | −0.290 | +494 | +478 | +486 | +488 | +435 | 8.37×10¹⁶ |
| 900 | 3×10¹⁹ | −0.203 | +400 | +384 | +391 | +393 | +341 | 2.49×10¹⁷ |
| 900 | 10²⁰ | −0.107 | +297 | +281 | +289 | +291 | +238 | 8.04×10¹⁷ |
| 900 | 3×10²⁰ | −0.013 | +205 | +189 | +196 | +198 | +146 | 2.21×10¹⁸ |
| 900 | 10²¹ | +0.106 | +106 | +92 | +98 | +100 | +46 | 5.57×10¹⁸ |

With four different tenths of the k-points left out of the fit, the mean S at 300 K and 10¹⁹ holes per cm³ is +359.5, +359.4, +359.5 and +359.7.

With electrons, BoltzTraP2's sums give the following, with S in μV/K:

| T (K) | Net doping per cm³ | Fermi level into the band (eV) | S xx | S yy | S zz | Mean S | Mean S in the second model | σ/τ (S/(m s)) |
| --- | --- | --- | --- | --- | --- | --- | --- | --- |
| 300 | 10¹⁷ | −0.187 | −817 | −828 | −834 | −833 | −780 | 1.14×10¹⁵ |
| 300 | 3×10¹⁷ | −0.159 | −722 | −733 | −740 | −738 | −686 | 3.41×10¹⁵ |
| 300 | 10¹⁸ | −0.128 | −618 | −629 | −636 | −635 | −582 | 1.14×10¹⁶ |
| 300 | 3×10¹⁸ | −0.099 | −524 | −535 | −541 | −540 | −488 | 3.41×10¹⁶ |
| 300 | 10¹⁹ | −0.068 | −420 | −431 | −438 | −437 | −385 | 1.13×10¹⁷ |
| 300 | 3×10¹⁹ | −0.038 | −326 | −337 | −344 | −343 | −292 | 3.39×10¹⁷ |
| 300 | 10²⁰ | −0.003 | −225 | −235 | −245 | −244 | −196 | 1.12×10¹⁸ |
| 300 | 3×10²⁰ | +0.037 | −135 | −146 | −160 | −159 | −122 | 3.22×10¹⁸ |
| 300 | 10²¹ | +0.103 | −42 | −58 | −75 | −78 | −84 | 9.53×10¹⁸ |
| 600 | 10¹⁷ | −0.429 | −875 | −888 | −899 | −901 | −883 | 9.81×10¹⁴ |
| 600 | 3×10¹⁷ | −0.373 | −780 | −793 | −804 | −807 | −788 | 2.94×10¹⁵ |
| 600 | 10¹⁸ | −0.310 | −676 | −690 | −701 | −703 | −684 | 9.81×10¹⁵ |
| 600 | 3×10¹⁸ | −0.253 | −581 | −595 | −606 | −608 | −590 | 2.94×10¹⁶ |
| 600 | 10¹⁹ | −0.191 | −478 | −491 | −502 | −504 | −486 | 9.80×10¹⁶ |
| 600 | 3×10¹⁹ | −0.133 | −383 | −397 | −408 | −410 | −392 | 2.93×10¹⁷ |
| 600 | 10²⁰ | −0.068 | −279 | −293 | −304 | −307 | −292 | 9.68×10¹⁷ |
| 600 | 3×10²⁰ | −0.002 | −185 | −199 | −209 | −213 | −205 | 2.83×10¹⁸ |
| 600 | 10²¹ | +0.092 | −83 | −97 | −102 | −108 | −118 | 8.58×10¹⁸ |
| 900 | 10¹⁷ | −0.686 | −903 | −914 | −918 | −922 | −919 | 8.56×10¹⁴ |
| 900 | 3×10¹⁷ | −0.601 | −809 | −819 | −823 | −827 | −825 | 2.57×10¹⁵ |
| 900 | 10¹⁸ | −0.508 | −705 | −716 | −720 | −723 | −721 | 8.56×10¹⁵ |
| 900 | 3×10¹⁸ | −0.422 | −610 | −621 | −625 | −629 | −626 | 2.57×10¹⁶ |
| 900 | 10¹⁹ | −0.329 | −507 | −517 | −521 | −525 | −523 | 8.55×10¹⁶ |
| 900 | 3×10¹⁹ | −0.243 | −412 | −422 | −426 | −430 | −428 | 2.56×10¹⁷ |
| 900 | 10²⁰ | −0.146 | −308 | −318 | −322 | −326 | −325 | 8.46×10¹⁷ |
| 900 | 3×10²⁰ | −0.053 | −213 | −223 | −225 | −230 | −232 | 2.47×10¹⁸ |
| 900 | 10²¹ | +0.074 | −108 | −116 | −113 | −118 | −127 | 7.45×10¹⁸ |

With four different tenths of the k-points left out of the fit, the mean S at 300 K and 10¹⁹ electrons per cm³ is −437.1, −437.1, −437.1 and −436.9.

### Limits

The error bar on a Seebeck coefficient from the bands alone is its largest change when a tenth of the k-points is left out of the fit. That covers the sampling alone, and not the functional or the model. Along (0.77, −0.53, −0.36) and (0.49, 0.85, −0.19) the electrons' mass is over 3, so their motion that way would be by hopping, and band transport's values along it aren't to be believed. Spin–orbit coupling is left out of S26, though heavy elements make up much of a band edge in the run that relaxed the cell, so that side's mass is uncertain. No power factor is given. It would need the static permittivity and the elastic constants of this cell from DFT. The bands are taken as rigid, and as they are at 0 K. Whether the crystal can be doped so far, or survives these temperatures, isn't decided here.
